# Simulated properties of CaAlSClO, polymorph S9

The nominal charges in CaAlSClO are Ca +2, Al +3, S -2, Cl -1 and O -2. A structure search gave the polymorphs and their orderings their names. “The learned potential” is the interatomic potential of that search. These logs supplement a report on the compound, whose other calculations supply the inputs that aren't derived here.

S9, an ordered state, as relaxed in r²SCAN+rVV10 with no U, in fractional coordinates:
P1; a 7.351, b 11.544, c 15.387, α 93.6, β 94.2, γ 103.7
Ca 0.808 0.659 0.317
Ca 0.748 0.262 0.740
Ca 0.466 0.735 0.512
Ca 0.671 0.345 0.480
Ca 0.540 0.170 0.244
Ca 0.945 0.598 0.734
Ca 0.029 0.150 0.258
Ca 0.327 0.422 0.674
Ca 0.192 0.490 0.257
Ca 0.595 0.918 0.745
Ca 0.391 0.825 0.254
Ca 0.107 0.936 0.732
Al 0.630 0.916 0.049
Al 0.555 0.129 0.942
Al 0.578 0.640 0.049
Al 0.609 0.406 0.941
Al 0.290 0.250 0.043
Al 0.224 0.464 0.942
Al 0.247 0.977 0.050
Al 0.277 0.738 0.945
Al 0.963 0.582 0.049
Al 0.894 0.796 0.947
Al 0.910 0.307 0.045
Al 0.937 0.068 0.941
S 0.932 0.097 0.804
S 0.696 0.982 0.184
S 0.098 0.428 0.809
S 0.516 0.636 0.184
S 0.622 0.453 0.808
S 0.332 0.314 0.178
S 0.803 0.775 0.811
S 0.207 0.988 0.188
S 0.283 0.769 0.808
S 0.039 0.660 0.182
S 0.441 0.106 0.807
S 0.854 0.318 0.181
Cl 0.345 0.914 0.606
Cl 0.677 0.841 0.385
Cl 0.952 0.305 0.600
Cl 0.476 0.533 0.394
Cl 0.460 0.240 0.607
Cl 0.335 0.212 0.382
Cl 0.196 0.600 0.604
Cl 0.184 0.773 0.391
Cl 0.660 0.548 0.598
Cl 0.936 0.479 0.386
Cl 0.800 0.873 0.609
Cl 0.787 0.167 0.383
O 0.373 0.368 0.973
O 0.380 0.871 0.018
O 0.705 0.783 0.017
O 0.698 0.279 0.972
O 0.041 0.699 0.978
O 0.042 0.203 0.009
O 0.374 0.119 0.016
O 0.366 0.613 0.976
O 0.702 0.031 0.975
O 0.715 0.537 0.016
O 0.042 0.451 0.016
O 0.032 0.948 0.980
Ca has 6 or 7 S/Cl at 2.70–3.18 Å; Al has 4 S/O at 1.79–2.16 Å.
By those neighbours, the Ca polyhedra share corners, edges and faces with one another and form sheets; the Al polyhedra share corners with one another and form sheets. All the bonds between cations and anions together form a three-dimensional network.

A calculation below may use another cell or other axes, or relax the structure again.

## Thermal expansion and heat capacity of polymorph S9

The phonons here are calculated in the learned interatomic potential that was used for the structure search.

A harmonic crystal doesn't expand. A real one does because its frequencies change with strain, so that straining it can lower the phonons' free energy at the cost of some elastic energy. Two routes are taken. The first expands to first order about the static structure, which gives every direction. The second finds the least of the free energy over several volumes, which also gives the bulk modulus against temperature, but it keeps the static shape of the cell at each volume. Neither includes the change of frequency that the phonons' own amplitudes bring.

### Polymorph S9

The structure (P1, 60 atoms) was taken from DFT and relaxed again in the learned potential, since phonons need a structure at rest in the forces that are used. Its volume went from 21.018 to 21.033 Å³ per atom, a change of 0.1%, and the furthest that an atom moved within the cell was 0.048 Å. The conventional cell is then a = 7.347, b = 11.543 and c = 15.417 Å, with α = 93.7°, β = 94.3° and γ = 103.7°.

The force constants come from moving each of the 60 atoms of the primitive cell by ±0.02 Å along three axes, in a supercell of 300 atoms whose shortest repeat is 18.6 Å. On a mesh of 10×6×4 wave vectors, which avoids Γ, the frequencies reach 24.05 THz and average 9.14 THz. The lowest is 0.25 THz, so none is imaginary.

The mesh's modes are spread as follows, per atom of the crystal. Each mode is divided among the elements by their shares of its kinetic energy.

| Frequency (THz) | All | O | Al | S | Cl | Ca |
| --- | --- | --- | --- | --- | --- | --- |
| 0.00 to 0.80 | 0.0144 | 0.0005 | 0.0009 | 0.0015 | 0.0075 | 0.0040 |
| 0.80 to 1.60 | 0.0585 | 0.0020 | 0.0034 | 0.0066 | 0.0298 | 0.0166 |
| 1.60 to 2.41 | 0.1283 | 0.0040 | 0.0066 | 0.0198 | 0.0587 | 0.0394 |
| 2.41 to 3.21 | 0.1860 | 0.0065 | 0.0101 | 0.0286 | 0.0761 | 0.0646 |
| 3.21 to 4.01 | 0.2131 | 0.0100 | 0.0150 | 0.0458 | 0.0753 | 0.0669 |
| 4.01 to 4.81 | 0.2374 | 0.0132 | 0.0209 | 0.0638 | 0.0803 | 0.0591 |
| 4.81 to 5.61 | 0.2242 | 0.0139 | 0.0240 | 0.0576 | 0.0787 | 0.0500 |
| 5.61 to 6.41 | 0.2547 | 0.0152 | 0.0253 | 0.0659 | 0.0796 | 0.0687 |
| 6.41 to 7.22 | 0.2535 | 0.0218 | 0.0287 | 0.0645 | 0.0662 | 0.0723 |
| 7.22 to 8.02 | 0.2033 | 0.0229 | 0.0275 | 0.0513 | 0.0302 | 0.0715 |
| 8.02 to 8.82 | 0.1463 | 0.0250 | 0.0247 | 0.0329 | 0.0137 | 0.0500 |
| 8.82 to 9.62 | 0.1203 | 0.0298 | 0.0229 | 0.0376 | 0.0030 | 0.0271 |
| 9.62 to 10.42 | 0.0775 | 0.0371 | 0.0182 | 0.0160 | 0.0004 | 0.0058 |
| 10.42 to 11.23 | 0.0667 | 0.0292 | 0.0212 | 0.0143 | 0.0001 | 0.0018 |
| 11.23 to 12.03 | 0.0543 | 0.0223 | 0.0177 | 0.0134 | 0.0001 | 0.0009 |
| 12.03 to 12.83 | 0.0396 | 0.0136 | 0.0134 | 0.0121 | 0.0000 | 0.0004 |
| 12.83 to 13.63 | 0.0265 | 0.0050 | 0.0141 | 0.0074 | 0.0000 | 0.0001 |
| 13.63 to 14.43 | 0.0289 | 0.0045 | 0.0168 | 0.0076 | 0.0000 | 0.0000 |
| 14.43 to 15.24 | 0.0478 | 0.0064 | 0.0310 | 0.0102 | 0.0000 | 0.0001 |
| 15.24 to 16.04 | 0.0322 | 0.0033 | 0.0203 | 0.0085 | 0.0000 | 0.0001 |
| 16.04 to 16.84 | 0.0367 | 0.0017 | 0.0297 | 0.0052 | 0.0000 | 0.0001 |
| 16.84 to 17.64 | 0.1322 | 0.0082 | 0.1001 | 0.0237 | 0.0001 | 0.0002 |
| 17.64 to 18.44 | 0.0178 | 0.0013 | 0.0122 | 0.0043 | 0.0000 | 0.0000 |
| 19.24 to 20.05 | 0.0365 | 0.0262 | 0.0102 | 0.0001 | 0.0000 | 0.0000 |
| 20.05 to 20.85 | 0.1235 | 0.0920 | 0.0311 | 0.0003 | 0.0000 | 0.0000 |
| 20.85 to 21.65 | 0.0456 | 0.0353 | 0.0101 | 0.0002 | 0.0000 | 0.0000 |
| 21.65 to 22.45 | 0.0604 | 0.0496 | 0.0105 | 0.0002 | 0.0000 | 0.0001 |
| 22.45 to 23.25 | 0.0857 | 0.0655 | 0.0197 | 0.0004 | 0.0000 | 0.0001 |
| 23.25 to 24.06 | 0.0483 | 0.0342 | 0.0137 | 0.0004 | 0.0000 | 0.0001 |

#### Heat capacity and entropy

With x = hν/kT, a mode adds k·x²eˣ/(eˣ − 1)² to the heat capacity, k[x/(eˣ − 1) − ln(1 − e⁻ˣ)] to the entropy, and hν/2 + kT ln(1 − e⁻ˣ) to the free energy. These are averaged over the mesh, and given per atom. The mean square frequency is 122.90 THz², which corresponds to a Debye temperature of (h/k)·√(5⟨ν²⟩/3) = 687 K.

| T (K) | Free energy (meV) | Energy (meV) | Entropy (k) | Cv (k) | Cv (J/(g K)) |
| --- | --- | --- | --- | --- | --- |
| 0 | 56.68 | 56.68 | 0.0000 | 0.0000 | 0.0000 |
| 30 | 56.62 | 56.84 | 0.0830 | 0.1944 | 0.0537 |
| 40 | 56.52 | 57.07 | 0.1588 | 0.3432 | 0.0947 |
| 50 | 56.34 | 57.43 | 0.2529 | 0.5081 | 0.1403 |
| 75 | 55.50 | 58.97 | 0.5375 | 0.9162 | 0.2530 |
| 100 | 54.01 | 61.33 | 0.8497 | 1.2573 | 0.3471 |
| 125 | 51.84 | 64.34 | 1.1603 | 1.5260 | 0.4213 |
| 150 | 49.02 | 67.87 | 1.4581 | 1.7398 | 0.4804 |
| 200 | 41.53 | 76.09 | 2.0051 | 2.0583 | 0.5683 |
| 250 | 31.83 | 85.47 | 2.4897 | 2.2806 | 0.6297 |
| 300 | 20.16 | 95.65 | 2.9203 | 2.4394 | 0.6735 |
| 350 | 6.73 | 106.42 | 3.3055 | 2.5548 | 0.7054 |
| 400 | −8.27 | 117.62 | 3.6525 | 2.6400 | 0.7289 |
| 450 | −24.70 | 129.14 | 3.9673 | 2.7041 | 0.7466 |
| 500 | −42.42 | 140.91 | 4.2549 | 2.7532 | 0.7602 |
| 600 | −81.34 | 164.95 | 4.7634 | 2.8217 | 0.7791 |
| 700 | −124.32 | 189.47 | 5.2019 | 2.8657 | 0.7912 |
| 800 | −170.84 | 214.30 | 5.5866 | 2.8954 | 0.7994 |
| 900 | −220.48 | 239.34 | 5.9289 | 2.9164 | 0.8052 |
| 1000 | −272.92 | 264.54 | 6.2370 | 2.9317 | 0.8095 |

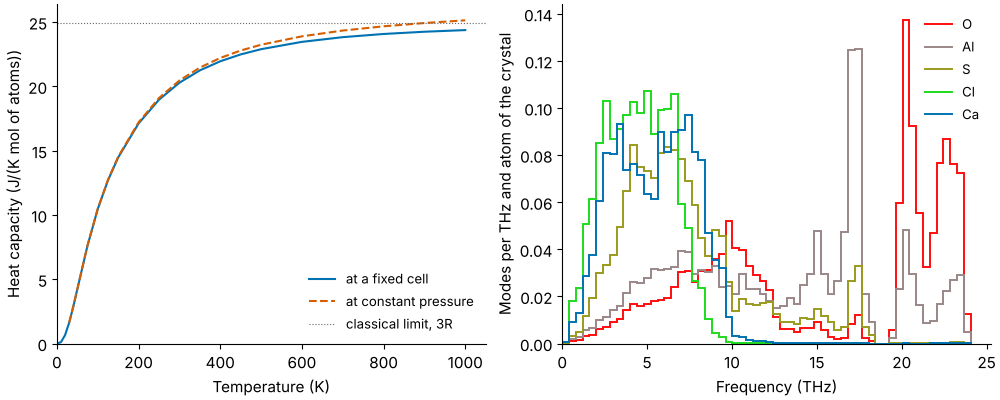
The lattice's heat capacity in S9 (left), and the density of the phonons from which it comes, divided among the elements by their shares of each mode's kinetic energy (right).

#### Stiffness

The cell was strained by ±0.6% in each of the six Voigt directions, with shears as engineering strains, and its atoms were relaxed each time. x, y and z are the Cartesian axes in which the conventional cell's unit vectors are a = (1.000, 0.000, 0.000), b = (−0.237, 0.972, 0.000), c = (−0.075, −0.086, 0.993). Stresses are in GPa, and positive in tension.

| Strain | xx | yy | zz | yz | xz | xy | Energy (meV/atom) | Largest shift (Å) |
| --- | --- | --- | --- | --- | --- | --- | --- | --- |
| +xx | 0.624 | 0.144 | 0.124 | 0.020 | 0.003 | −0.022 | 0.251 | 0.019 |
| −xx | −0.641 | −0.148 | −0.128 | −0.019 | −0.004 | 0.023 | 0.256 | 0.016 |
| +yy | 0.144 | 0.551 | 0.117 | 0.013 | 0.002 | 0.009 | 0.222 | 0.022 |
| −yy | −0.148 | −0.565 | −0.122 | −0.011 | −0.003 | −0.007 | 0.226 | 0.022 |
| +zz | 0.123 | 0.116 | 0.447 | 0.029 | 0.024 | 0.020 | 0.182 | 0.027 |
| −zz | −0.130 | −0.124 | −0.463 | −0.028 | −0.029 | −0.019 | 0.181 | 0.026 |
| +yz | 0.019 | 0.012 | 0.027 | 0.059 | 0.016 | −0.009 | 0.028 | 0.021 |
| −yz | −0.020 | −0.012 | −0.029 | −0.058 | −0.016 | 0.010 | 0.027 | 0.021 |
| +xz | 0.003 | 0.002 | 0.026 | 0.016 | 0.092 | 0.005 | 0.040 | 0.024 |
| −xz | −0.004 | −0.003 | −0.027 | −0.016 | −0.090 | −0.006 | 0.040 | 0.025 |
| +xy | −0.024 | 0.007 | 0.018 | −0.008 | 0.005 | 0.166 | 0.066 | 0.021 |
| −xy | 0.021 | −0.009 | −0.022 | 0.011 | −0.006 | −0.165 | 0.070 | 0.025 |

Each column of the stiffness is the difference between two such stresses over 0.012. So C₁₁ = (0.624 − (−0.641))/0.012 = 105.4 GPa. Making the matrix symmetric and giving it the relaxed structure's symmetry changes no entry by more than 0.1 GPa.

| C (GPa) | xx | yy | zz | yz | xz | xy |
| --- | --- | --- | --- | --- | --- | --- |
| xx | 105.4 | 24.3 | 21.1 | 3.2 | 0.6 | −3.8 |
| yy | 24.3 | 93.0 | 20.0 | 2.0 | 0.4 | 1.3 |
| zz | 21.1 | 20.0 | 75.9 | 4.7 | 4.4 | 3.3 |
| yz | 3.2 | 2.0 | 4.7 | 9.7 | 2.6 | −1.6 |
| xz | 0.6 | 0.4 | 4.4 | 2.6 | 15.2 | 0.9 |
| xy | −3.8 | 1.3 | 3.3 | −1.6 | 0.9 | 27.6 |

Its least eigenvalue is 8.3 GPa, so it resists every strain. Its inverse is the compliance S, and one over the sum of S's upper left nine entries is the static bulk modulus under even pressure, 42.6 GPa.

#### Grüneisen parameters

The force constants were calculated again in each of the twelve strained cells. A mode with eigenvector e and angular frequency ω then has γᵢ = −⟨e|∂D/∂εᵢ|e⟩/(2ω²) = −∂ln ω/∂εᵢ, where D is the dynamical matrix, and its volume parameter is the mean of γ along x, y and z. The optical modes at Γ are these. Modes within 0.005 THz share their mean. No separate long-range electric term is added to the phonons, so the splitting of longitudinal from transverse optical modes is missing at Γ and rough near it.

| Mode | THz | Mostly | γ xx | γ yy | γ zz | γ volume |
| --- | --- | --- | --- | --- | --- | --- |
| 4 | 1.10 | Cl 70% | 4.13 | 8.51 | 9.68 | 7.44 |
| 5 | 1.15 | Cl 49% | −0.30 | −2.41 | 0.76 | −0.65 |
| 6 | 1.28 | Cl 40% | −1.79 | −2.07 | −2.56 | −2.14 |
| 7 | 1.55 | Cl 42% | 0.14 | −0.64 | −0.38 | −0.29 |
| 8 | 1.64 | Ca 40% | −0.02 | 0.68 | 1.61 | 0.76 |
| 9 | 1.92 | Cl 43% | 0.25 | −1.03 | 0.39 | −0.13 |
| 10 | 2.03 | Cl 61% | −0.48 | −0.05 | −0.12 | −0.22 |
| 11 | 2.05 | Cl 55% | 0.70 | 0.82 | 2.02 | 1.18 |
| 12 | 2.23 | Cl 55% | 0.18 | 1.81 | 2.17 | 1.39 |
| 13 | 2.32 | Cl 46% | 0.55 | −0.13 | 1.16 | 0.53 |
| 14 | 2.37 | Cl 50% | 0.25 | −0.05 | 0.20 | 0.13 |
| 15 | 2.42 | Cl 28% | 0.03 | −0.31 | 0.47 | 0.06 |
| 16 | 2.54 | Cl 49% | 0.72 | 0.38 | 0.72 | 0.61 |
| 17 | 2.63 | Cl 45% | 0.94 | 0.27 | 1.00 | 0.74 |
| 18 | 2.68 | Cl 42% | 0.39 | −0.14 | 0.77 | 0.34 |
| 19 | 2.72 | Cl 43% | 0.84 | 1.16 | 0.58 | 0.86 |
| 20 | 2.81 | Cl 50% | 0.97 | 1.27 | 1.30 | 1.18 |
| 21 | 2.87 | Cl 54% | 1.76 | 0.90 | 2.66 | 1.77 |
| 22 | 2.96 | Cl 42% | 1.08 | 0.82 | 1.44 | 1.12 |
| 23 | 3.03 | Cl 48% | 1.81 | 0.50 | 1.16 | 1.15 |
| 24 | 3.17 | Ca 39% | 0.86 | 0.10 | 0.21 | 0.39 |
| 25 | 3.22 | Ca 43% | 0.86 | −0.11 | 0.52 | 0.42 |
| 26 | 3.23 | Cl 44% | 0.39 | 0.95 | 0.36 | 0.57 |
| 27 | 3.32 | Ca 35% | 0.50 | 0.28 | 0.71 | 0.50 |
| 28 | 3.44 | Ca 48% | 0.13 | 0.23 | 0.33 | 0.23 |
| 29 | 3.52 | Ca 51% | 0.23 | 0.40 | 0.48 | 0.37 |
| 30 | 3.56 | Ca 45% | 0.90 | 0.34 | 0.56 | 0.60 |
| 31 | 3.61 | Cl 47% | 1.34 | 0.67 | 1.80 | 1.27 |
| 32 | 3.74 | Cl 47% | 1.03 | 0.53 | 1.20 | 0.92 |
| 33 | 3.76 | Cl 40% | 1.14 | 0.40 | 0.49 | 0.68 |
| 34 | 3.79 | Cl 44% | 1.49 | 1.01 | 1.55 | 1.35 |
| 35 | 3.84 | Cl 39% | 1.21 | 0.65 | 1.18 | 1.01 |
| 36 | 3.92 | S 35% | 1.21 | 0.58 | 0.80 | 0.86 |
| 37 | 4.01 | S 41% | 0.76 | 0.69 | 0.78 | 0.74 |
| 38 | 4.08 | Ca 38% | 1.10 | 1.13 | 1.78 | 1.34 |
| 39 | 4.11 | Cl 45% | 0.99 | 1.05 | 1.03 | 1.02 |
| 40 | 4.20 | Ca 46% | 0.74 | 0.85 | 0.55 | 0.71 |
| 41 | 4.23 | Cl 46% | 1.09 | 0.83 | 0.80 | 0.91 |
| 42 | 4.29 | Cl 38% | 1.05 | 0.76 | 1.05 | 0.95 |
| 43 | 4.39 | Cl 47% | 1.23 | 1.13 | 1.38 | 1.25 |
| 44 | 4.43 | Cl 53% | 1.11 | 1.20 | 1.40 | 1.23 |
| 45 | 4.50 | Cl 37% | 0.94 | 0.99 | 1.16 | 1.03 |
| 46 | 4.59 | S 31% | 1.20 | 0.89 | 0.87 | 0.99 |
| 47 | 4.61 | Ca 30% | 1.61 | 0.52 | 0.75 | 0.96 |
| 48 | 4.63 | Cl 37% | 0.79 | 1.06 | 0.96 | 0.94 |
| 49 | 4.72 | Cl 34% | 1.09 | 1.26 | 1.50 | 1.28 |
| 50 | 4.76 | Cl 45% | 1.34 | 1.05 | 1.28 | 1.22 |
| 51 | 4.82 | Cl 34% | 0.70 | 0.99 | 0.92 | 0.87 |
| 52 | 4.85 | S 33% | 0.88 | 1.00 | 0.78 | 0.89 |
| 53 | 4.94 | S 35% | 0.99 | 0.93 | 1.04 | 0.99 |
| 54 | 5.00 | Cl 33% | 1.03 | 0.90 | 0.84 | 0.92 |
| 55 | 5.08 | S 29% | 0.73 | 0.42 | 0.57 | 0.57 |
| 56 | 5.10 | Cl 39% | 1.16 | 0.56 | 1.08 | 0.93 |
| 57 | 5.14 | Cl 41% | 0.98 | 0.73 | 1.05 | 0.92 |
| 58 | 5.22 | Ca 32% | 1.58 | 0.84 | 1.37 | 1.26 |
| 59 | 5.27 | S 35% | 0.75 | 0.73 | 0.78 | 0.75 |
| 60 | 5.35 | Cl 40% | 1.60 | 1.03 | 1.95 | 1.53 |
| 61 | 5.38 | Cl 35% | 1.28 | 0.68 | 1.29 | 1.08 |
| 62 | 5.41 | S 27% | 0.87 | 0.51 | 0.76 | 0.71 |
| 63 | 5.47 | Cl 33% | 0.87 | 0.75 | 1.35 | 0.99 |
| 64 | 5.54 | Cl 35% | 1.13 | 0.56 | 1.55 | 1.08 |
| 65 | 5.56 | Ca 34% | 0.95 | 0.77 | 1.00 | 0.91 |
| 66 | 5.62 | Cl 39% | 0.83 | 0.69 | 0.73 | 0.75 |
| 67 | 5.70 | Ca 31% | 1.09 | 0.52 | 1.18 | 0.93 |
| 68 | 5.73 | S 37% | 1.08 | 0.75 | 1.29 | 1.04 |
| 69 | 5.82 | S 33% | 1.15 | 0.79 | 1.08 | 1.01 |
| 70 | 5.86 | Cl 36% | 1.56 | 0.77 | 1.80 | 1.38 |
| 71 | 5.97 | Ca 31% | 1.77 | 0.88 | 1.57 | 1.41 |
| 72 | 5.98 | Cl 45% | 1.66 | 0.84 | 1.93 | 1.48 |
| 73 | 6.02 | Cl 30% | 1.05 | 0.59 | 1.18 | 0.94 |
| 74 | 6.07 | S 30% | 0.75 | 0.70 | 1.32 | 0.92 |
| 75 | 6.12 | Cl 33% | 1.07 | 0.79 | 1.03 | 0.96 |
| 76 | 6.18 | Cl 29% | 1.35 | 0.68 | 1.21 | 1.08 |
| 77 | 6.25 | S 31% | 1.32 | 0.72 | 1.42 | 1.15 |
| 78 | 6.26 | S 40% | 1.30 | 0.69 | 1.19 | 1.06 |
| 79 | 6.36 | Cl 46% | 2.60 | 0.60 | 2.25 | 1.82 |
| 80 | 6.40 | S 35% | 1.41 | 0.76 | 1.41 | 1.19 |
| 81 | 6.42 | Cl 38% | 1.00 | 0.29 | 1.01 | 0.77 |
| 82 | 6.49 | Ca 38% | 1.73 | 0.83 | 1.55 | 1.37 |
| 83 | 6.58 | Cl 38% | 1.41 | 0.35 | 1.21 | 0.99 |
| 84 | 6.62 | Al 33% | 0.95 | −0.27 | 0.80 | 0.49 |
| 85 | 6.64 | Cl 30% | 1.53 | 0.48 | 1.24 | 1.08 |
| 86 | 6.70 | Cl 29% | 1.08 | 0.09 | 0.97 | 0.71 |
| 87 | 6.78 | Ca 28% | 1.11 | 0.61 | 1.17 | 0.96 |
| 88 | 6.83 | Ca 34% | 1.24 | 1.01 | 1.56 | 1.27 |
| 89 | 6.88 | Ca 31% | 1.40 | 1.00 | 1.46 | 1.29 |
| 90 | 6.91 | Cl 31% | 1.24 | 0.71 | 1.56 | 1.17 |
| 91 | 6.94 | Ca 39% | 1.64 | 0.76 | 1.35 | 1.25 |
| 92 | 7.06 | Ca 39% | 1.12 | 1.08 | 1.63 | 1.27 |
| 93 | 7.11 | Ca 37% | 1.17 | 1.01 | 1.11 | 1.10 |
| 94 | 7.12 | O 30% | 0.28 | 0.24 | 0.63 | 0.38 |
| 95 | 7.25 | Ca 41% | 1.20 | 1.05 | 1.79 | 1.35 |
| 96 | 7.30 | Ca 44% | 1.33 | 0.99 | 1.38 | 1.23 |
| 97 | 7.36 | Ca 43% | 1.09 | 1.01 | 1.38 | 1.16 |
| 98 | 7.42 | Ca 41% | 0.82 | 1.50 | 1.23 | 1.18 |
| 99 | 7.46 | Ca 34% | 0.83 | 0.78 | 0.90 | 0.84 |
| 100 | 7.57 | S 37% | 0.99 | 0.70 | 0.84 | 0.85 |
| 101 | 7.69 | Ca 43% | 1.04 | 1.03 | 0.81 | 0.96 |
| 102 | 7.71 | S 41% | 1.06 | 0.49 | 0.87 | 0.81 |
| 103 | 7.73 | Ca 35% | 0.69 | 0.93 | 1.03 | 0.88 |
| 104 | 7.84 | S 39% | 1.02 | 0.79 | 1.10 | 0.97 |
| 105 | 7.87 | Ca 43% | 0.60 | 1.05 | 0.86 | 0.84 |
| 106 | 7.94 | Ca 40% | 0.58 | 0.92 | 0.72 | 0.74 |
| 107 | 7.99 | Ca 39% | 0.44 | 0.71 | 0.78 | 0.64 |
| 108 | 8.10 | Ca 36% | 0.39 | 0.76 | 0.79 | 0.65 |
| 109 | 8.14 | Ca 35% | 0.41 | 0.81 | 0.87 | 0.69 |
| 110 | 8.21 | Al 30% | 0.12 | 0.55 | 0.32 | 0.33 |
| 111 | 8.35 | Ca 33% | 0.77 | 0.55 | 0.72 | 0.68 |
| 112 | 8.55 | Ca 56% | 1.32 | 0.83 | 0.86 | 1.00 |
| 113 | 8.59 | S 31% | 0.73 | 0.61 | 0.57 | 0.64 |
| 114 | 8.69 | Ca 44% | 0.82 | 0.60 | 0.60 | 0.67 |
| 115 | 8.87 | S 47% | 1.11 | 0.99 | 0.64 | 0.91 |
| 116 | 9.05 | S 32% | 0.54 | 0.54 | 0.32 | 0.47 |
| 117 | 9.11 | Ca 40% | 0.93 | 0.74 | 0.64 | 0.77 |
| 118 | 9.16 | Al 48% | 0.23 | 0.40 | 0.24 | 0.29 |
| 119 | 9.21 | Al 40% | 0.48 | 0.46 | 0.35 | 0.43 |
| 120 | 9.37 | S 30% | 0.59 | 0.45 | 0.36 | 0.47 |
| 121 | 9.52 | S 42% | 0.95 | 0.84 | 0.65 | 0.82 |
| 122 | 9.70 | Al 46% | −0.10 | 0.22 | 0.18 | 0.10 |
| 123 | 9.84 | O 55% | 0.23 | −0.15 | 0.08 | 0.05 |
| 124 | 9.91 | O 56% | 0.08 | 0.14 | 0.23 | 0.15 |
| 125 | 9.99 | O 65% | −0.13 | 0.15 | 0.00 | 0.01 |
| 126 | 10.07 | O 65% | −0.15 | 0.15 | 0.01 | 0.00 |
| 127 | 10.36 | O 50% | 0.20 | 0.22 | 0.19 | 0.20 |
| 128 | 10.39 | O 48% | 0.19 | 0.23 | 0.21 | 0.21 |
| 129 | 10.56 | Al 40% | 0.30 | 0.29 | 0.06 | 0.22 |
| 130 | 10.61 | Al 62% | 0.30 | 0.25 | −0.01 | 0.18 |
| 131 | 11.10 | O 54% | 0.18 | 0.09 | 0.09 | 0.12 |
| 132 | 11.12 | O 57% | 0.17 | 0.03 | 0.07 | 0.09 |
| 133 | 11.32 | O 38% | 0.24 | 0.24 | 0.24 | 0.24 |
| 134 | 11.37 | O 35% | 0.27 | 0.33 | 0.35 | 0.32 |
| 135 | 12.63 | O 53% | 0.39 | 0.37 | 0.21 | 0.32 |
| 136 | 13.13 | Al 52% | 0.32 | 0.44 | 0.43 | 0.40 |
| 137 | 13.15 | Al 50% | 0.32 | 0.45 | 0.45 | 0.41 |
| 138 | 13.36 | Al 53% | 0.52 | 0.27 | 0.50 | 0.43 |
| 139 | 13.37 | Al 52% | 0.49 | 0.27 | 0.54 | 0.43 |
| 140 | 13.45 | Al 71% | 0.17 | 0.24 | 0.52 | 0.31 |
| 141 | 14.07 | Al 60% | 0.53 | 0.53 | 0.27 | 0.45 |
| 142 | 14.32 | Al 57% | 0.30 | 0.42 | 0.53 | 0.42 |
| 143 | 14.52 | Al 57% | 0.37 | 0.44 | 0.56 | 0.45 |
| 144 | 15.57 | Al 56% | 0.37 | 0.37 | 0.68 | 0.47 |
| 145 | 15.90 | Al 67% | 0.55 | 0.58 | 0.62 | 0.58 |
| 146 | 16.90 | Al 89% | 0.49 | 0.56 | 0.38 | 0.48 |
| 147 | 17.00 | Al 80% | 0.61 | 0.53 | 0.46 | 0.53 |
| 148 | 17.04 | Al 78% | 0.56 | 0.72 | 0.43 | 0.57 |
| 149 | 17.08 | Al 84% | 0.54 | 0.51 | 0.41 | 0.49 |
| 150 | 17.18 | Al 79% | 0.53 | 0.63 | 0.42 | 0.53 |
| 151 | 17.26 | Al 70% | 0.36 | 0.44 | 0.39 | 0.40 |
| 152 | 17.39 | Al 75% | 0.60 | 0.68 | 0.46 | 0.58 |
| 153 | 17.40 | Al 76% | 0.55 | 0.58 | 0.49 | 0.54 |
| 154 | 17.53 | Al 75% | 0.66 | 0.59 | 0.43 | 0.56 |
| 155 | 17.56 | Al 74% | 0.66 | 0.64 | 0.51 | 0.61 |
| 156 | 18.47 | Al 68% | 0.67 | 0.70 | 0.34 | 0.57 |
| 157 | 19.52 | O 69% | 1.05 | 1.33 | 0.43 | 0.94 |
| 158 | 20.03 | O 73% | 1.03 | 1.12 | 0.39 | 0.85 |
| 159 | 20.11 | O 74% | 1.18 | 1.22 | 0.37 | 0.92 |
| 160 | 20.19 | O 72% | 1.01 | 1.10 | 0.45 | 0.86 |
| 161 | 20.24 | O 73% | 1.11 | 1.14 | 0.34 | 0.86 |
| 162 | 20.28 | O 73% | 1.04 | 1.10 | 0.45 | 0.86 |
| 163 | 20.50 | O 76% | 1.03 | 1.32 | 0.40 | 0.92 |
| 164 | 20.52 | O 77% | 1.01 | 1.34 | 0.44 | 0.93 |
| 165 | 20.69 | O 76% | 1.06 | 1.29 | 0.28 | 0.88 |
| 166 | 20.77 | O 75% | 1.09 | 1.27 | 0.33 | 0.90 |
| 167 | 20.84 | O 77% | 1.08 | 1.19 | 0.35 | 0.87 |
| 168 | 20.96 | O 74% | 1.08 | 1.19 | 0.40 | 0.89 |
| 169 | 21.12 | O 77% | 1.23 | 1.09 | 0.34 | 0.89 |
| 170 | 21.85 | O 90% | 1.18 | 1.11 | 0.19 | 0.83 |
| 171 | 22.29 | O 85% | 0.91 | 1.07 | 0.24 | 0.74 |
| 172 | 22.36 | O 83% | 0.95 | 1.13 | 0.26 | 0.78 |
| 173 | 22.50 | O 83% | 0.96 | 1.05 | 0.25 | 0.75 |
| 174 | 22.62 | O 77% | 1.09 | 0.82 | 0.23 | 0.71 |
| 175 | 22.71 | O 77% | 1.04 | 0.85 | 0.20 | 0.69 |
| 176 | 23.04 | O 78% | 0.86 | 0.90 | 0.26 | 0.67 |
| 177 | 23.09 | O 76% | 0.88 | 0.89 | 0.24 | 0.67 |
| 178 | 23.32 | O 69% | 0.84 | 0.98 | 0.31 | 0.71 |
| 179 | 23.53 | O 68% | 0.82 | 0.96 | 0.24 | 0.67 |
| 180 | 24.09 | O 71% | 0.87 | 0.96 | 0.18 | 0.67 |

Over the whole mesh, with the branches numbered by frequency at each wave vector:

| Branch | Range (THz) | Mean γ | Its standard deviation | Heat capacity at 300 K (k) | Mostly |
| --- | --- | --- | --- | --- | --- |
| 1 | 0.25 to 0.98 | 11.38 | 6.55 | 0.999 | Cl 60% |
| 2 | 0.42 to 1.50 | 0.75 | 1.35 | 0.997 | Cl 49% |
| 3 | 0.57 to 1.59 | 0.94 | 1.54 | 0.996 | Cl 52% |
| 4 | 1.01 to 1.70 | 0.84 | 1.22 | 0.995 | Cl 52% |
| 5 | 1.18 to 1.92 | 0.55 | 0.93 | 0.994 | Cl 43% |
| 6 | 1.29 to 2.07 | 0.30 | 0.54 | 0.993 | Cl 45% |
| 7 | 1.58 to 2.11 | 0.19 | 0.34 | 0.992 | Cl 49% |
| 8 | 1.65 to 2.18 | 0.39 | 0.33 | 0.992 | Cl 46% |
| 9 | 1.85 to 2.27 | 0.52 | 0.38 | 0.991 | Cl 41% |
| 10 | 1.95 to 2.39 | 0.60 | 0.36 | 0.990 | Cl 44% |
| 11 | 2.06 to 2.43 | 0.67 | 0.35 | 0.989 | Cl 45% |
| 12 | 2.12 to 2.50 | 0.64 | 0.28 | 0.988 | Cl 45% |
| 13 | 2.22 to 2.58 | 0.64 | 0.26 | 0.987 | Cl 45% |
| 14 | 2.26 to 2.67 | 0.55 | 0.27 | 0.987 | Cl 45% |
| 15 | 2.37 to 2.74 | 0.67 | 0.18 | 0.986 | Cl 44% |
| 16 | 2.43 to 2.79 | 0.68 | 0.20 | 0.985 | Cl 44% |
| 17 | 2.53 to 2.90 | 0.68 | 0.20 | 0.984 | Cl 43% |
| 18 | 2.63 to 2.98 | 0.66 | 0.17 | 0.984 | Cl 41% |
| 19 | 2.69 to 3.04 | 0.71 | 0.22 | 0.983 | Cl 40% |
| 20 | 2.80 to 3.11 | 0.80 | 0.29 | 0.982 | Cl 39% |
| 21 | 2.87 to 3.19 | 0.79 | 0.27 | 0.981 | Cl 38% |
| 22 | 2.93 to 3.25 | 0.80 | 0.24 | 0.980 | Cl 39% |
| 23 | 2.98 to 3.30 | 0.77 | 0.21 | 0.979 | Cl 37% |
| 24 | 3.03 to 3.39 | 0.71 | 0.19 | 0.978 | Ca 36% |
| 25 | 3.15 to 3.43 | 0.75 | 0.18 | 0.977 | Cl 37% |
| 26 | 3.25 to 3.49 | 0.65 | 0.20 | 0.976 | Ca 37% |
| 27 | 3.32 to 3.54 | 0.66 | 0.18 | 0.975 | Ca 36% |
| 28 | 3.39 to 3.60 | 0.65 | 0.17 | 0.975 | Ca 36% |
| 29 | 3.42 to 3.67 | 0.68 | 0.19 | 0.974 | Cl 35% |
| 30 | 3.47 to 3.71 | 0.71 | 0.18 | 0.973 | Cl 34% |
| 31 | 3.55 to 3.76 | 0.74 | 0.18 | 0.972 | Cl 34% |
| 32 | 3.63 to 3.82 | 0.82 | 0.22 | 0.971 | Cl 37% |
| 33 | 3.66 to 3.89 | 0.82 | 0.15 | 0.970 | Cl 35% |
| 34 | 3.76 to 3.97 | 0.84 | 0.14 | 0.969 | Cl 37% |
| 35 | 3.80 to 4.04 | 0.86 | 0.15 | 0.968 | Cl 35% |
| 36 | 3.88 to 4.07 | 0.85 | 0.15 | 0.967 | Cl 35% |
| 37 | 3.95 to 4.13 | 0.89 | 0.14 | 0.966 | Cl 34% |
| 38 | 4.00 to 4.22 | 0.86 | 0.15 | 0.965 | Cl 33% |
| 39 | 4.05 to 4.26 | 0.85 | 0.16 | 0.964 | Cl 32% |
| 40 | 4.09 to 4.30 | 0.86 | 0.15 | 0.963 | Cl 33% |
| 41 | 4.15 to 4.34 | 0.84 | 0.13 | 0.962 | Cl 35% |
| 42 | 4.18 to 4.40 | 0.87 | 0.14 | 0.961 | Cl 33% |
| 43 | 4.25 to 4.47 | 0.88 | 0.14 | 0.960 | Cl 34% |
| 44 | 4.29 to 4.52 | 0.95 | 0.16 | 0.959 | Cl 34% |
| 45 | 4.33 to 4.58 | 0.91 | 0.14 | 0.958 | Cl 34% |
| 46 | 4.41 to 4.64 | 0.94 | 0.15 | 0.958 | Cl 35% |
| 47 | 4.47 to 4.71 | 0.91 | 0.12 | 0.956 | Cl 34% |
| 48 | 4.54 to 4.78 | 0.90 | 0.12 | 0.955 | Cl 34% |
| 49 | 4.61 to 4.82 | 0.92 | 0.12 | 0.954 | Cl 33% |
| 50 | 4.66 to 4.88 | 0.96 | 0.14 | 0.953 | Cl 35% |
| 51 | 4.73 to 4.93 | 0.93 | 0.12 | 0.952 | Cl 36% |
| 52 | 4.81 to 4.99 | 0.96 | 0.14 | 0.951 | Cl 37% |
| 53 | 4.85 to 5.03 | 0.97 | 0.15 | 0.950 | Cl 38% |
| 54 | 4.91 to 5.11 | 1.00 | 0.14 | 0.949 | Cl 39% |
| 55 | 4.98 to 5.18 | 0.94 | 0.14 | 0.947 | Cl 38% |
| 56 | 5.00 to 5.20 | 0.93 | 0.09 | 0.946 | Cl 38% |
| 57 | 5.07 to 5.31 | 0.92 | 0.14 | 0.945 | Cl 36% |
| 58 | 5.14 to 5.37 | 0.91 | 0.14 | 0.944 | Cl 35% |
| 59 | 5.20 to 5.41 | 0.95 | 0.15 | 0.942 | Cl 35% |
| 60 | 5.26 to 5.48 | 0.95 | 0.18 | 0.941 | Cl 33% |
| 61 | 5.30 to 5.57 | 0.99 | 0.18 | 0.939 | Cl 32% |
| 62 | 5.35 to 5.61 | 1.03 | 0.15 | 0.938 | Cl 33% |
| 63 | 5.43 to 5.68 | 1.05 | 0.17 | 0.937 | Cl 31% |
| 64 | 5.47 to 5.73 | 1.11 | 0.17 | 0.936 | Cl 30% |
| 65 | 5.56 to 5.77 | 1.15 | 0.17 | 0.934 | Cl 31% |
| 66 | 5.60 to 5.82 | 1.17 | 0.19 | 0.933 | Cl 31% |
| 67 | 5.67 to 5.85 | 1.20 | 0.19 | 0.932 | Cl 32% |
| 68 | 5.73 to 5.90 | 1.13 | 0.18 | 0.931 | Cl 29% |
| 69 | 5.78 to 5.94 | 1.18 | 0.15 | 0.930 | Cl 30% |
| 70 | 5.84 to 6.00 | 1.22 | 0.15 | 0.929 | Cl 32% |
| 71 | 5.88 to 6.07 | 1.22 | 0.18 | 0.927 | Cl 33% |
| 72 | 5.96 to 6.10 | 1.24 | 0.21 | 0.926 | Cl 31% |
| 73 | 5.99 to 6.15 | 1.23 | 0.17 | 0.925 | Cl 32% |
| 74 | 6.04 to 6.21 | 1.22 | 0.18 | 0.924 | Cl 31% |
| 75 | 6.08 to 6.27 | 1.16 | 0.20 | 0.922 | Cl 30% |
| 76 | 6.15 to 6.34 | 1.17 | 0.18 | 0.921 | Cl 30% |
| 77 | 6.20 to 6.37 | 1.13 | 0.17 | 0.920 | Cl 31% |
| 78 | 6.26 to 6.41 | 1.17 | 0.19 | 0.918 | Cl 33% |
| 79 | 6.31 to 6.45 | 1.21 | 0.18 | 0.917 | Cl 33% |
| 80 | 6.36 to 6.50 | 1.16 | 0.16 | 0.916 | Cl 35% |
| 81 | 6.41 to 6.63 | 1.17 | 0.20 | 0.915 | Cl 34% |
| 82 | 6.44 to 6.66 | 1.15 | 0.16 | 0.914 | Cl 33% |
| 83 | 6.48 to 6.70 | 1.16 | 0.17 | 0.913 | Cl 33% |
| 84 | 6.57 to 6.79 | 1.14 | 0.20 | 0.911 | Cl 31% |
| 85 | 6.61 to 6.82 | 1.19 | 0.22 | 0.910 | Cl 31% |
| 86 | 6.66 to 6.88 | 1.23 | 0.23 | 0.909 | Cl 30% |
| 87 | 6.71 to 6.91 | 1.26 | 0.24 | 0.907 | Ca 30% |
| 88 | 6.77 to 7.00 | 1.13 | 0.25 | 0.906 | Ca 29% |
| 89 | 6.80 to 7.04 | 1.09 | 0.21 | 0.905 | Ca 30% |
| 90 | 6.87 to 7.09 | 0.99 | 0.22 | 0.903 | Ca 30% |
| 91 | 6.92 to 7.15 | 0.96 | 0.19 | 0.902 | Ca 31% |
| 92 | 6.99 to 7.21 | 0.93 | 0.17 | 0.900 | Ca 31% |
| 93 | 7.02 to 7.26 | 0.88 | 0.20 | 0.898 | Ca 29% |
| 94 | 7.08 to 7.31 | 0.92 | 0.22 | 0.897 | Ca 30% |
| 95 | 7.12 to 7.34 | 1.01 | 0.22 | 0.895 | Ca 35% |
| 96 | 7.17 to 7.39 | 0.96 | 0.20 | 0.894 | Ca 35% |
| 97 | 7.22 to 7.45 | 0.92 | 0.21 | 0.893 | Ca 35% |
| 98 | 7.26 to 7.51 | 0.90 | 0.16 | 0.891 | Ca 35% |
| 99 | 7.31 to 7.63 | 0.88 | 0.18 | 0.890 | Ca 34% |
| 100 | 7.37 to 7.67 | 0.86 | 0.18 | 0.888 | Ca 33% |
| 101 | 7.42 to 7.77 | 0.84 | 0.22 | 0.886 | Ca 34% |
| 102 | 7.46 to 7.82 | 0.87 | 0.18 | 0.884 | Ca 34% |
| 103 | 7.53 to 7.91 | 0.87 | 0.19 | 0.882 | Ca 35% |
| 104 | 7.58 to 7.94 | 0.82 | 0.21 | 0.880 | Ca 35% |
| 105 | 7.65 to 8.01 | 0.80 | 0.23 | 0.878 | Ca 36% |
| 106 | 7.76 to 8.08 | 0.79 | 0.20 | 0.876 | Ca 39% |
| 107 | 7.84 to 8.16 | 0.80 | 0.17 | 0.873 | Ca 39% |
| 108 | 7.93 to 8.25 | 0.78 | 0.19 | 0.871 | Ca 39% |
| 109 | 8.04 to 8.33 | 0.77 | 0.16 | 0.869 | Ca 39% |
| 110 | 8.13 to 8.42 | 0.72 | 0.17 | 0.866 | Ca 38% |
| 111 | 8.22 to 8.54 | 0.68 | 0.18 | 0.864 | Ca 35% |
| 112 | 8.30 to 8.59 | 0.65 | 0.19 | 0.861 | Ca 34% |
| 113 | 8.37 to 8.74 | 0.62 | 0.19 | 0.858 | Ca 31% |
| 114 | 8.44 to 8.80 | 0.62 | 0.20 | 0.855 | Ca 30% |
| 115 | 8.51 to 8.88 | 0.57 | 0.21 | 0.852 | Ca 26% |
| 116 | 8.68 to 9.00 | 0.52 | 0.19 | 0.848 | S 29% |
| 117 | 8.80 to 9.09 | 0.55 | 0.21 | 0.845 | S 29% |
| 118 | 8.87 to 9.23 | 0.56 | 0.19 | 0.841 | S 33% |
| 119 | 8.98 to 9.32 | 0.56 | 0.22 | 0.838 | S 34% |
| 120 | 9.15 to 9.47 | 0.54 | 0.19 | 0.835 | S 33% |
| 121 | 9.26 to 9.57 | 0.51 | 0.23 | 0.831 | S 30% |
| 122 | 9.37 to 9.69 | 0.45 | 0.28 | 0.827 | O 32% |
| 123 | 9.47 to 9.85 | 0.33 | 0.28 | 0.823 | O 38% |
| 124 | 9.59 to 9.97 | 0.23 | 0.22 | 0.818 | O 42% |
| 125 | 9.76 to 10.24 | 0.23 | 0.10 | 0.814 | O 47% |
| 126 | 9.82 to 10.48 | 0.15 | 0.10 | 0.808 | O 47% |
| 127 | 9.97 to 10.80 | 0.11 | 0.10 | 0.799 | O 49% |
| 128 | 10.06 to 10.94 | 0.13 | 0.09 | 0.793 | O 46% |
| 129 | 10.13 to 11.17 | 0.13 | 0.06 | 0.789 | O 47% |
| 130 | 10.55 to 11.23 | 0.15 | 0.06 | 0.782 | O 45% |
| 131 | 10.64 to 11.41 | 0.16 | 0.05 | 0.775 | O 44% |
| 132 | 10.96 to 11.61 | 0.19 | 0.06 | 0.767 | O 39% |
| 133 | 11.28 to 12.05 | 0.20 | 0.05 | 0.756 | O 45% |
| 134 | 11.48 to 12.33 | 0.28 | 0.09 | 0.747 | O 38% |
| 135 | 11.60 to 12.67 | 0.28 | 0.08 | 0.737 | O 41% |
| 136 | 11.75 to 12.90 | 0.32 | 0.09 | 0.730 | Al 36% |
| 137 | 12.00 to 13.22 | 0.36 | 0.06 | 0.718 | Al 43% |
| 138 | 12.48 to 14.00 | 0.39 | 0.04 | 0.696 | Al 52% |
| 139 | 13.30 to 14.56 | 0.40 | 0.03 | 0.674 | Al 57% |
| 140 | 13.52 to 14.85 | 0.40 | 0.04 | 0.661 | Al 58% |
| 141 | 13.89 to 15.07 | 0.37 | 0.04 | 0.648 | Al 61% |
| 142 | 14.24 to 15.27 | 0.41 | 0.04 | 0.637 | Al 70% |
| 143 | 14.55 to 15.45 | 0.40 | 0.04 | 0.629 | Al 64% |
| 144 | 14.92 to 15.59 | 0.41 | 0.04 | 0.619 | Al 62% |
| 145 | 15.75 to 16.24 | 0.52 | 0.05 | 0.598 | Al 65% |
| 146 | 16.01 to 16.83 | 0.50 | 0.04 | 0.580 | Al 80% |
| 147 | 16.35 to 16.99 | 0.48 | 0.04 | 0.569 | Al 85% |
| 148 | 16.67 to 17.04 | 0.51 | 0.03 | 0.562 | Al 82% |
| 149 | 16.79 to 17.19 | 0.52 | 0.04 | 0.557 | Al 78% |
| 150 | 16.94 to 17.25 | 0.54 | 0.03 | 0.554 | Al 77% |
| 151 | 17.09 to 17.29 | 0.57 | 0.07 | 0.552 | Al 75% |
| 152 | 17.22 to 17.38 | 0.55 | 0.05 | 0.548 | Al 74% |
| 153 | 17.28 to 17.45 | 0.59 | 0.03 | 0.545 | Al 74% |
| 154 | 17.37 to 17.53 | 0.57 | 0.02 | 0.542 | Al 74% |
| 155 | 17.51 to 17.74 | 0.61 | 0.02 | 0.538 | Al 71% |
| 156 | 17.57 to 18.41 | 0.60 | 0.01 | 0.525 | Al 68% |
| 157 | 19.56 to 19.91 | 0.90 | 0.04 | 0.463 | O 71% |
| 158 | 19.89 to 20.10 | 0.91 | 0.03 | 0.454 | O 72% |
| 159 | 19.97 to 20.23 | 0.91 | 0.02 | 0.451 | O 73% |
| 160 | 20.08 to 20.26 | 0.90 | 0.02 | 0.448 | O 74% |
| 161 | 20.14 to 20.34 | 0.90 | 0.02 | 0.446 | O 74% |
| 162 | 20.30 to 20.45 | 0.90 | 0.03 | 0.442 | O 74% |
| 163 | 20.37 to 20.48 | 0.89 | 0.03 | 0.439 | O 75% |
| 164 | 20.42 to 20.60 | 0.90 | 0.02 | 0.436 | O 75% |
| 165 | 20.63 to 20.86 | 0.92 | 0.02 | 0.430 | O 76% |
| 166 | 20.67 to 21.04 | 0.89 | 0.01 | 0.426 | O 76% |
| 167 | 20.84 to 21.36 | 0.86 | 0.01 | 0.420 | O 78% |
| 168 | 20.98 to 21.49 | 0.87 | 0.01 | 0.412 | O 79% |
| 169 | 21.13 to 22.01 | 0.83 | 0.03 | 0.400 | O 80% |
| 170 | 21.68 to 22.36 | 0.79 | 0.03 | 0.390 | O 82% |
| 171 | 22.04 to 22.42 | 0.76 | 0.01 | 0.381 | O 82% |
| 172 | 22.17 to 22.54 | 0.75 | 0.01 | 0.378 | O 82% |
| 173 | 22.40 to 22.61 | 0.74 | 0.02 | 0.374 | O 81% |
| 174 | 22.53 to 22.83 | 0.71 | 0.02 | 0.370 | O 79% |
| 175 | 22.69 to 23.04 | 0.70 | 0.01 | 0.364 | O 76% |
| 176 | 22.87 to 23.16 | 0.69 | 0.02 | 0.359 | O 74% |
| 177 | 23.02 to 23.34 | 0.67 | 0.01 | 0.355 | O 72% |
| 178 | 23.11 to 23.40 | 0.68 | 0.02 | 0.351 | O 72% |
| 179 | 23.28 to 23.54 | 0.67 | 0.02 | 0.347 | O 70% |
| 180 | 23.49 to 24.05 | 0.66 | 0.01 | 0.340 | O 71% |

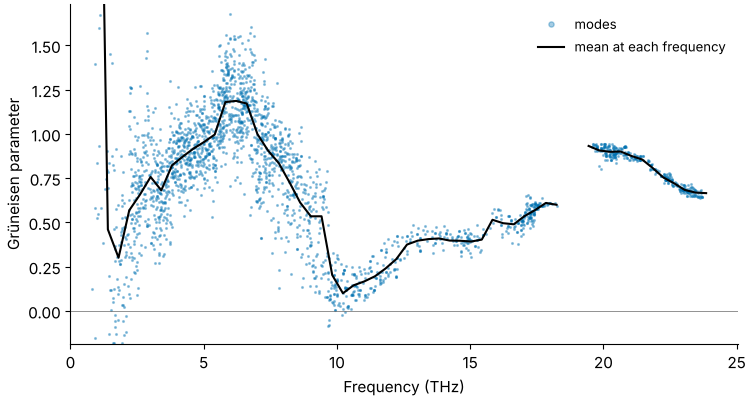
The volume Grüneisen parameters of 2,500 modes of S9 picked at random from the mesh, of which 30 lie outside the plot. A positive one softens as the crystal swells. Modes with a negative one hold 1.3% of the heat capacity at 300 K.

#### Expansion to first order

Warming at a fixed cell builds up a thermal pressure, positive in compression, whose slope with temperature is Σ c·γᵢ/V over the modes, where c is a mode's heat capacity. Letting the cell yield turns that into α = S·Σ c·γ/V. At 300 K, Cv = 2.4394 k per atom and V = 21.033 Å³ per atom, so Cv/V = 1.6013 MPa/K.

| Direction | γ, weighted by heat capacity | Thermal pressure's slope (MPa/K) | α (10⁻⁶/K) |
| --- | --- | --- | --- |
| xx | 0.889 | 1.424 | 8.64 |
| yy | 0.727 | 1.164 | 6.97 |
| zz | 0.939 | 1.503 | 16.55 |
| yz | 0.026 | 0.042 | −7.86 |
| xz | −0.003 | −0.004 | −3.90 |
| xy | −0.077 | −0.123 | −5.89 |

The first three add up to a volume coefficient of 32.2×10⁻⁶/K, and the shears are engineering strains. The tensor's principal values are 3.3, 10.8, 18.0×10⁻⁶/K. Zero-point motion alone swells the static cell by 0.69% in volume. The heat capacity at constant pressure adds T·V·α·C·α, which is 0.0209 k per atom at 300 K.

| T (K) | γ = αBV/Cv | α along a (10⁻⁶/K) | along b | along c | α volume | Volume over the static one (%) | Cp (J/(K mol of atoms)) |
| --- | --- | --- | --- | --- | --- | --- | --- |
| 30 | 2.021 | 0.19 | 3.50 | 5.55 | 6.05 | 0.699 | 1.619 |
| 40 | 1.500 | 0.69 | 3.88 | 6.65 | 7.93 | 0.705 | 2.856 |
| 50 | 1.280 | 1.35 | 4.17 | 7.72 | 10.01 | 0.714 | 4.229 |
| 75 | 1.081 | 3.09 | 4.79 | 10.24 | 15.25 | 0.746 | 7.629 |
| 100 | 1.006 | 4.48 | 5.35 | 12.25 | 19.48 | 0.790 | 10.477 |
| 125 | 0.963 | 5.50 | 5.85 | 13.71 | 22.62 | 0.843 | 12.725 |
| 150 | 0.933 | 6.26 | 6.31 | 14.77 | 24.98 | 0.902 | 14.520 |
| 200 | 0.894 | 7.35 | 7.14 | 16.11 | 28.32 | 1.036 | 17.204 |
| 250 | 0.871 | 8.10 | 7.85 | 16.88 | 30.57 | 1.184 | 19.093 |
| 300 | 0.856 | 8.64 | 8.42 | 17.35 | 32.16 | 1.341 | 20.456 |
| 350 | 0.847 | 9.04 | 8.86 | 17.66 | 33.31 | 1.505 | 21.458 |
| 400 | 0.840 | 9.34 | 9.21 | 17.88 | 34.15 | 1.673 | 22.210 |
| 450 | 0.836 | 9.57 | 9.47 | 18.03 | 34.79 | 1.846 | 22.786 |
| 500 | 0.832 | 9.74 | 9.68 | 18.14 | 35.28 | 2.021 | 23.237 |
| 600 | 0.828 | 9.99 | 9.98 | 18.29 | 35.96 | 2.377 | 23.891 |
| 700 | 0.825 | 10.14 | 10.17 | 18.38 | 36.39 | 2.739 | 24.340 |
| 800 | 0.823 | 10.25 | 10.31 | 18.44 | 36.69 | 3.105 | 24.670 |
| 900 | 0.822 | 10.33 | 10.40 | 18.48 | 36.90 | 3.473 | 24.927 |
| 1000 | 0.821 | 10.38 | 10.47 | 18.51 | 37.05 | 3.843 | 25.135 |

Under 30 K the mesh is too coarse for the few modes that count.

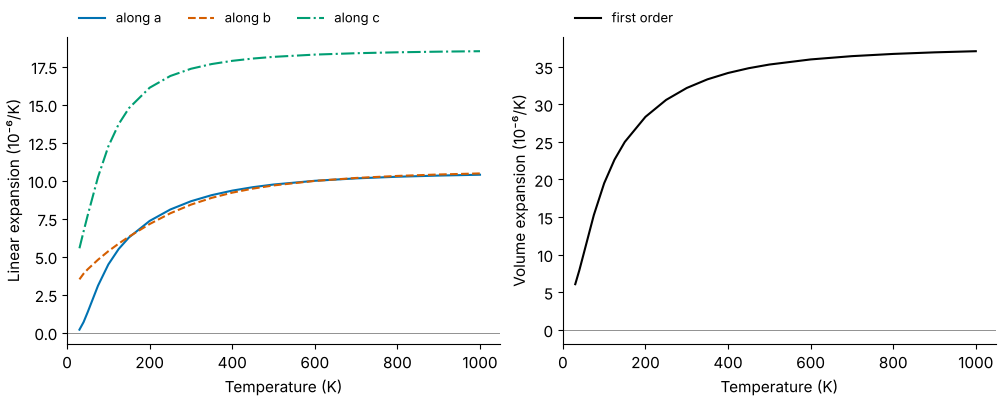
The coefficients of thermal expansion of S9, along the conventional cell's axes to first order (left) and of its volume (right).

#### The quasi-harmonic approximation over volume

At each of these volumes the cell's shape and the atoms were relaxed in the static potential, and the phonons were calculated again. Energies are in meV per atom, the static one being measured from the static minimum.

| Change (%) | Volume (Å³/atom) | Static energy | Static pressure (GPa) | Lowest mode (THz) | Mean (THz) | Phonons' free energy at 0 K | 300 K | 600 K | 900 K | In the fit |
| --- | --- | --- | --- | --- | --- | --- | --- | --- | --- | --- |
| −3.5 | 20.296 | 3.63 | 1.623 | 0.27 | 9.358 | 58.05 | 22.62 | −77.02 | −214.19 | no |
| −2.0 | 20.612 | 1.16 | 0.897 | 0.27 | 9.263 | 57.46 | 21.60 | −78.80 | −216.78 | no |
| −1.0 | 20.822 | 0.29 | 0.438 | 0.26 | 9.200 | 57.07 | 20.89 | −80.05 | −218.60 | no |
| 0.0 | 21.033 | 0.00 | 0.000 | 0.25 | 9.137 | 56.68 | 20.16 | −81.34 | −220.48 | no |
| 1.0 | 21.243 | 0.27 | −0.414 | 0.24i | 9.075 | 56.30 | 19.40 | −82.67 | −222.41 | no |
| 2.0 | 21.453 | 1.07 | −0.799 | 0.48i | 9.015 | 55.93 | 18.72 | −83.81 | −224.04 | no |
| 3.5 | 21.769 | 3.18 | −1.344 | 0.19 | 8.931 | 55.41 | 17.87 | −85.35 | −226.32 | no |
| 5.0 | 22.084 | 6.36 | −1.874 | 0.27 | 8.844 | 54.87 | 16.99 | −86.87 | −228.53 | no |
| 7.0 | 22.505 | 12.15 | −2.528 | 0.28 | 8.729 | 54.15 | 15.71 | −89.12 | −231.82 | no |
| 9.5 | 23.031 | 21.68 | −3.265 | 0.28 | 8.583 | 53.25 | 13.85 | −92.46 | −236.72 | no |

Modes that are imaginary or under 0.1 THz are left out of the sums, and take their entropy with them. So the fit uses the longest run of volumes round the static one in which a real lowest mode keeps a third of its frequency, the share that is left out changes by under 0.05%, the cell relaxed, and the results lie on smooth curves.

Fewer than five volumes remain, or the least free energy lies outside them even at 0 K, so this route gives no value.

#### Error bars

The first-order calculation was repeated with a supercell of 180 atoms, a mesh of 8×4×4 and strains of ±1.0%. Its lowest mode is 0.22i THz. At 300 K the two runs give the following.

| Run | α along a (10⁻⁶/K) | along b | along c | α volume | γ = αBV/Cv | Static B (GPa) | Cp (J/(K mol of atoms)) | Entropy (J/(K mol of atoms)) |
| --- | --- | --- | --- | --- | --- | --- | --- | --- |
| Main | 8.64 | 8.42 | 17.35 | 32.16 | 0.86 | 42.63 | 20.46 | 24.28 |
| Repeated | 8.81 | 7.72 | 17.76 | 32.07 | 0.85 | 42.61 | 20.46 | 24.30 |

| Value | Source | Arithmetic | Change |
| --- | --- | --- | --- |
| Volume expansion, first order (10⁻⁶/K) | supercell, mesh and strain | 32.07 − 32.16 | −0.09 |
| Grüneisen parameter, αBV/Cv | supercell, mesh and strain | 0.85 − 0.86 | −0.01 |
| Cp (J/(K mol of atoms)) | supercell, mesh and strain | 20.46 − 20.46 | 0.00 |
| Cp (J/(K mol of atoms)) | the expansion's bar | 2 × 0.09/32.16 × 0.17, which is Cp − Cv | 0.00 |
| Vibrational entropy (J/(K mol of atoms)) | supercell, mesh and strain | 24.30 − 24.28 | 0.02 |
| Static bulk modulus (GPa) | supercell, mesh and strain | 42.61 − 42.63 | −0.02 |

A value's bar is the root of the sum of the squares of its changes, and at least one in the last place that is printed.

### The polymorph's values

| At 300 K | Value | Error bar | The bar covers |
| --- | --- | --- | --- |
| Volume expansion, first order (10⁻⁶/K) | 32.2 | ±0.1 | supercell, mesh and strain |
| Grüneisen parameter, αBV/Cv | 0.86 | ±0.01 | supercell, mesh and strain |
| Cp (J/(K mol of atoms)) | 20.46 | ±0.01 | supercell, mesh and strain; the expansion's bar |
| Vibrational entropy (J/(K mol of atoms)) | 24.28 | ±0.02 | supercell, mesh and strain |
| Static bulk modulus (GPa) | 42.6 | ±0.1 | supercell, mesh and strain |
| Cp (J/(g K)) | 0.679 | ±0.001 | supercell, mesh and strain; the expansion's bar |
| Debye temperature of the hot limit, from the mean square frequency (K) | 687 | not calculated | nothing |

The linear expansion of S9 at 300 K, to first order and in 10⁻⁶/K, is:

| Run | Along a | Along b | Along c | Least principal value | Middle | Greatest |
| --- | --- | --- | --- | --- | --- | --- |
| Main | 8.6 | 8.4 | 17.4 | 3.3 | 10.8 | 18.0 |
| Repeated with other settings | 8.8 | 7.7 | 17.8 | 2.6 | 9.6 | 19.9 |

As a test, six supercells were drawn from the harmonic phonons' own distribution of displacements, with zero-point motion. This is the rms force that the harmonic constants miss in them, as a share of the whole, at the first of 100, 300 and 600 K where it passes 40%. A large share need not shift an element's mean frequency much.

| T (K) | All atoms of S9 | O | Al | S | Cl | Ca |
| --- | --- | --- | --- | --- | --- | --- |
| 600 | 28% | 23% | 25% | 28% | 42% | 39% |

No bar covers anharmonicity beyond the quasi-harmonic level or the functional's error. For S9 the route over volume gave too little to compare with, so the expansion's bar lacks the two theories' difference, which may be its largest part. For Cl in S9 42% of the rms force isn't harmonic at 600 K, so that element's motion is rough from there. No separate long-range electric term is added to the phonons, so the splitting of longitudinal from transverse optical modes is missing at Γ and rough near it. Values above room temperature assume that the phase survives.

## Inelastic neutron scattering of polymorph S9

The phonons here are calculated in the learned interatomic potential that was used for the structure search.

A neutron that creates a phonon loses that phonon's energy, so the scattering at each momentum transfer Q maps the spectrum. For one mode of angular frequency ω and eigenvector e, the strength is |Σ b·exp(−Q·U·Q/2)·(Q·e)/√m|²·(n + 1)·ħ/(2ω). Σ runs over the primitive cell's N atoms, b is the natural element's coherent scattering length in pymatgen's table, U the atom's mean square displacement, m its mass and n the mode's occupation. The dynamical matrix is taken at Q with the atoms' positions in its phases, so e already holds the phase factor through which the atoms interfere. S(Q, E) is the sum of the strengths in an energy bin, averaged over the directions of Q, and divided by N and by the bin's width. Modes under 0.1 THz are left out.

### Polymorph S9

The phonons are the learned potential's, from a supercell of 300 atoms. In each of 40 shells of Q, 0.25 1/Å thick, 100 vectors were drawn at random. The table gives S(Q, E) in thousandths of fm² per meV and atom, averaged over ranges of Q in 1/Å. Empty rows are skipped. Below the optical modes the scattering comes from few of the vectors, and is the least sure. Warming fills the low modes, but its thermal factor also weakens every one-phonon line, so the warm spectrum can lie under the cold one at high energies.

| Energy (meV) | 20 K, Q 0 to 2 | 20 K, Q 2 to 4 | 20 K, Q 4 to 6 | 20 K, Q 6 to 8 | 20 K, Q 8 to 10 | 300 K, Q 2 to 10 |
| --- | --- | --- | --- | --- | --- | --- |
| 0.0 to 2.6 | 0.8 | 8.9 | 33.5 | 44.8 | 72.4 | 157.8 |
| 2.6 to 5.2 | 4.4 | 43.7 | 109.1 | 164.8 | 233.3 | 339.1 |
| 5.2 to 7.8 | 4.3 | 44.9 | 110.3 | 185.7 | 280.5 | 270.4 |
| 7.8 to 10.3 | 4.7 | 44.3 | 116.4 | 195.2 | 295.2 | 227.4 |
| 10.3 to 12.9 | 4.3 | 43.7 | 112.5 | 190.2 | 269.9 | 188.6 |
| 12.9 to 15.5 | 3.6 | 34.4 | 92.7 | 153.8 | 215.5 | 138.7 |
| 15.5 to 18.1 | 3.9 | 33.1 | 85.8 | 154.1 | 213.0 | 120.1 |
| 18.1 to 20.7 | 3.5 | 28.6 | 71.9 | 128.8 | 187.1 | 94.5 |
| 20.7 to 23.3 | 3.2 | 22.6 | 59.4 | 109.6 | 156.0 | 75.1 |
| 23.3 to 25.9 | 3.6 | 21.7 | 57.3 | 106.1 | 151.9 | 68.9 |
| 25.9 to 28.4 | 4.1 | 21.8 | 57.5 | 105.6 | 153.0 | 66.8 |
| 28.4 to 31.0 | 2.7 | 14.2 | 37.4 | 68.1 | 103.5 | 46.2 |
| 31.0 to 33.6 | 1.6 | 8.5 | 23.2 | 45.3 | 63.5 | 29.2 |
| 33.6 to 36.2 | 1.2 | 7.1 | 17.8 | 33.7 | 47.4 | 22.4 |
| 36.2 to 38.8 | 0.8 | 5.7 | 13.4 | 25.5 | 35.0 | 18.0 |
| 38.8 to 41.4 | 0.7 | 5.2 | 13.2 | 24.1 | 34.0 | 17.3 |
| 41.4 to 44.0 | 0.4 | 3.2 | 8.6 | 17.2 | 22.9 | 11.7 |
| 44.0 to 46.6 | 0.4 | 3.1 | 8.1 | 15.8 | 22.8 | 11.0 |
| 46.6 to 49.1 | 0.4 | 2.4 | 5.9 | 10.5 | 17.1 | 7.7 |
| 49.1 to 51.7 | 0.3 | 2.0 | 4.8 | 8.7 | 12.8 | 6.0 |
| 51.7 to 54.3 | 0.1 | 0.7 | 1.8 | 3.4 | 5.1 | 2.4 |
| 54.3 to 56.9 | 0.1 | 0.7 | 1.5 | 3.6 | 4.0 | 2.1 |
| 56.9 to 59.5 | 0.1 | 0.7 | 1.8 | 2.9 | 4.6 | 2.1 |
| 59.5 to 62.1 | 0.2 | 0.8 | 2.3 | 4.1 | 5.8 | 2.7 |
| 62.1 to 64.7 | 0.1 | 0.9 | 2.1 | 4.0 | 5.5 | 2.6 |
| 64.7 to 67.2 | 0.1 | 0.4 | 1.1 | 1.9 | 2.7 | 1.2 |
| 67.2 to 69.8 | 0.1 | 0.6 | 1.5 | 2.6 | 4.1 | 1.8 |
| 69.8 to 72.4 | 0.4 | 1.9 | 5.3 | 9.4 | 14.1 | 6.2 |
| 72.4 to 75.0 | 0.1 | 0.6 | 1.6 | 2.8 | 4.2 | 1.8 |
| 75.0 to 77.6 | 0.0 | 0.1 | 0.2 | 0.2 | 0.4 | 0.2 |
| 80.2 to 82.8 | 0.1 | 1.5 | 3.8 | 7.2 | 10.5 | 4.7 |
| 82.8 to 85.3 | 0.5 | 5.3 | 13.2 | 23.2 | 38.6 | 16.3 |
| 85.3 to 87.9 | 0.5 | 2.8 | 7.1 | 11.9 | 19.6 | 8.4 |
| 87.9 to 90.5 | 0.3 | 1.7 | 3.5 | 6.6 | 10.0 | 4.4 |
| 90.5 to 93.1 | 0.7 | 2.6 | 6.9 | 12.1 | 17.8 | 7.9 |
| 93.1 to 95.7 | 0.7 | 2.9 | 7.4 | 12.8 | 21.6 | 9.0 |
| 95.7 to 98.3 | 0.4 | 2.5 | 5.8 | 10.6 | 17.7 | 7.3 |
| 98.3 to 100.9 | 0.0 | 0.2 | 0.4 | 0.5 | 1.3 | 0.5 |

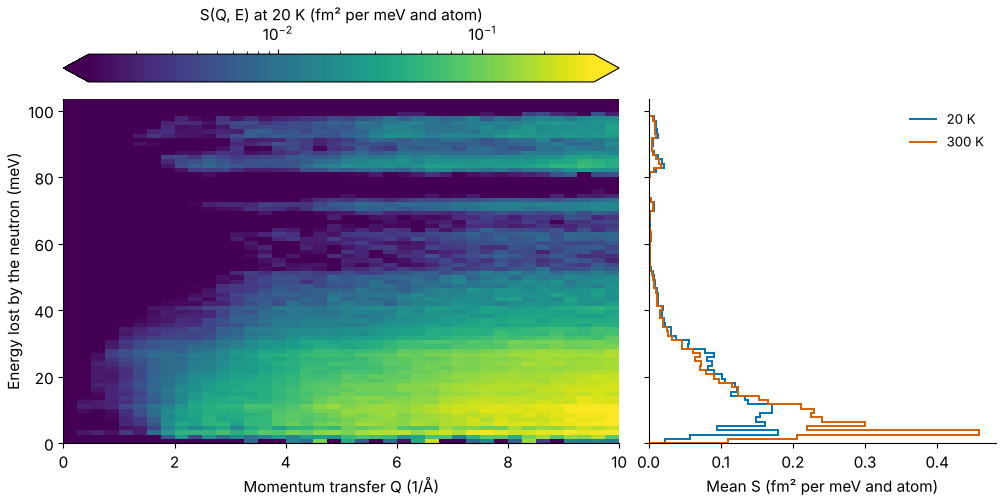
The coherent one-phonon scattering by a powder of S9 at 20 K (left, on a logarithmic scale), and its mean over Q from 2 to 10 1/Å at two temperatures (right). The speckle comes from sampling 100 vectors in each shell of Q.

These are the peaks of the mean spectrum at 20 K. A peak is a bin, 1.29 meV wide, that stands over three combined standard errors above the dip between it and any higher one. The search starts after the first bin that lies wholly above 0.1 THz, and at most the ten highest are listed.

| Energy (meV) | THz | S (fm² per meV and atom) | Standard error of S over ten batches of directions |
| --- | --- | --- | --- |
| 3.2 | 0.78 | 0.1800 | ±0.0065 |
| 9.7 | 2.35 | 0.1715 | ±0.0022 |
| 16.2 | 3.91 | 0.1227 | ±0.0010 |
| 23.9 | 5.78 | 0.0879 | ±0.0010 |
| 26.5 | 6.41 | 0.0914 | ±0.0013 |
| 62.7 | 15.17 | 0.0038 | ±0.0001 |
| 71.8 | 17.35 | 0.0081 | ±0.0001 |
| 83.4 | 20.17 | 0.0219 | ±0.0004 |
| 92.5 | 22.36 | 0.0137 | ±0.0002 |

### Limits

As a test, six supercells were drawn from the harmonic phonons' own distribution of displacements, with zero-point motion. This is the rms force that the harmonic constants miss in them, as a share of the whole, at the first of 100, 300 and 600 K where it passes 40%. A large share need not shift an element's mean frequency much.

| T (K) | All atoms of S9 | O | Al | S | Cl | Ca |
| --- | --- | --- | --- | --- | --- | --- |
| 600 | 28% | 23% | 25% | 28% | 42% | 39% |

The bars cover the sampling alone. Incoherent scattering, absorption, scattering by several phonons and the modes' widths are left out, as is which Q and E an instrument can reach. For Cl in S9 42% of the rms force isn't harmonic at 600 K, so that element's motion is rough from there. No separate long-range electric term is added to the phonons, so the splitting of longitudinal from transverse optical modes is missing at Γ and rough near it.

## Powder patterns and thermal motion of polymorph S9

DFT here is VASP in r²SCAN+rVV10.

The phonons here are calculated in the learned interatomic potential that was used for the structure search.

A powder pattern is how a laboratory would recognise the phase. The lines' places follow from the cell by Bragg's law, λ = 2d sin θ, and their strengths from the structure factor F = Σ f·exp(−2π² g·U·g)·exp(2πi g·r), summed over the atoms. Here g is the reciprocal vector of length 1/d, r an atom's place, U its tensor of mean square displacements, and f its scattering strength. For X-rays f starts at the atomic number and falls with sin θ/λ, and for neutrons it's a fixed length, which doesn't grow with the atomic number. Both come from standard tables for neutral, natural atoms. The wavelength is set to λ = 1.5406 Å (copper Kα₁) throughout.

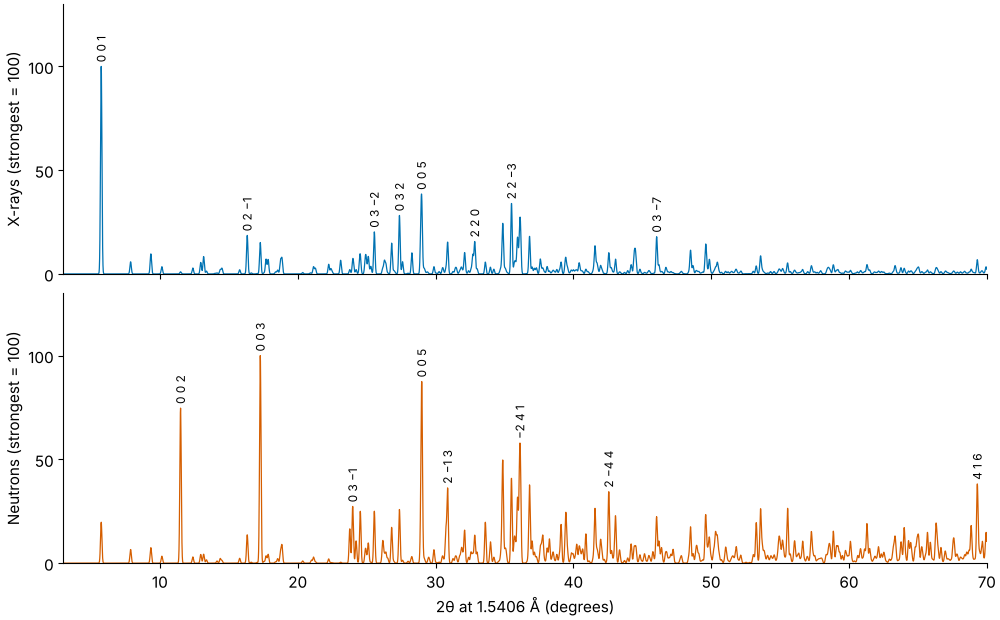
The calculated powder pattern of S9, for X-rays (top) and neutrons (bottom). Lines are given a full width of 0.12°, and some strong peaks are labelled, in the conventional cell of S9, by the reflection that adds the most at their top.

### Polymorph S9

DFT's static cell, in P1, has a = 7.351, b = 11.544 and c = 15.387 Å, with α = 93.6°, β = 94.2° and γ = 103.7°. The thermal strain comes from the learned potential's phonons in twelve strained cells. To first order it is the elastic compliance times Σ E·γ/V, where E is a mode's energy with its zero-point part, γ its Grüneisen tensor and V the volume. At 300 K that gives 0.40%, 0.42% and 0.60% along a, b and c. The cell then has a = 7.380, b = 11.593 and c = 15.480 Å, with α = 93.8°, β = 94.2° and γ = 103.8°, which is 1.3% larger in volume. The fractional coordinates are left as DFT's.

#### Thermal motion

An atom of mass m has U = Σ E·e·e*/(m·ω²), averaged over the mesh's wave vectors and summed over the branches, where E is a mode's energy with its zero-point part and e the atom's part of its eigenvector. These come from the learned potential's harmonic phonons, on a mesh of 10×6×4. A finite mesh misses a little of the longest waves' motion. At 300 K the distinct sites have the following, in Å², with B = 8π²U for the mean.

| Element and Wyckoff letter | x | y | z | Least U | Middle | Greatest | Mean U | B |
| --- | --- | --- | --- | --- | --- | --- | --- | --- |
| O a | 0.3730 | 0.3676 | 0.9734 | 0.0053 | 0.0059 | 0.0117 | 0.0076 | 0.60 |
| O a | 0.3798 | 0.8709 | 0.0178 | 0.0054 | 0.0057 | 0.0127 | 0.0079 | 0.63 |
| O a | 0.7053 | 0.7830 | 0.0169 | 0.0053 | 0.0059 | 0.0119 | 0.0077 | 0.61 |
| O a | 0.6983 | 0.2794 | 0.9715 | 0.0052 | 0.0059 | 0.0123 | 0.0078 | 0.62 |
| O a | 0.0413 | 0.6986 | 0.9777 | 0.0054 | 0.0058 | 0.0120 | 0.0078 | 0.61 |
| O a | 0.0421 | 0.2032 | 0.0086 | 0.0054 | 0.0059 | 0.0129 | 0.0081 | 0.64 |
| O a | 0.3742 | 0.1190 | 0.0162 | 0.0053 | 0.0059 | 0.0129 | 0.0080 | 0.63 |
| O a | 0.3661 | 0.6128 | 0.9761 | 0.0053 | 0.0059 | 0.0112 | 0.0075 | 0.59 |
| O a | 0.7016 | 0.0309 | 0.9750 | 0.0055 | 0.0060 | 0.0131 | 0.0082 | 0.65 |
| O a | 0.7149 | 0.5371 | 0.0155 | 0.0053 | 0.0057 | 0.0111 | 0.0074 | 0.58 |
| O a | 0.0416 | 0.4506 | 0.0160 | 0.0052 | 0.0058 | 0.0116 | 0.0076 | 0.60 |
| O a | 0.0322 | 0.9476 | 0.9795 | 0.0053 | 0.0061 | 0.0127 | 0.0080 | 0.63 |
| Al a | 0.6304 | 0.9162 | 0.0490 | 0.0051 | 0.0056 | 0.0093 | 0.0067 | 0.53 |
| Al a | 0.5547 | 0.1288 | 0.9420 | 0.0052 | 0.0055 | 0.0092 | 0.0066 | 0.52 |
| Al a | 0.5780 | 0.6396 | 0.0495 | 0.0051 | 0.0056 | 0.0085 | 0.0064 | 0.51 |
| Al a | 0.6090 | 0.4063 | 0.9413 | 0.0052 | 0.0055 | 0.0085 | 0.0064 | 0.50 |
| Al a | 0.2897 | 0.2505 | 0.0426 | 0.0051 | 0.0056 | 0.0097 | 0.0068 | 0.54 |
| Al a | 0.2243 | 0.4641 | 0.9420 | 0.0052 | 0.0055 | 0.0084 | 0.0064 | 0.50 |
| Al a | 0.2472 | 0.9770 | 0.0504 | 0.0052 | 0.0057 | 0.0095 | 0.0068 | 0.54 |
| Al a | 0.2771 | 0.7382 | 0.9448 | 0.0051 | 0.0056 | 0.0090 | 0.0066 | 0.52 |
| Al a | 0.9631 | 0.5818 | 0.0493 | 0.0052 | 0.0056 | 0.0082 | 0.0063 | 0.50 |
| Al a | 0.8944 | 0.7959 | 0.9474 | 0.0051 | 0.0057 | 0.0097 | 0.0068 | 0.54 |
| Al a | 0.9098 | 0.3072 | 0.0453 | 0.0052 | 0.0055 | 0.0091 | 0.0066 | 0.52 |
| Al a | 0.9368 | 0.0679 | 0.9411 | 0.0052 | 0.0057 | 0.0096 | 0.0068 | 0.54 |
| S a | 0.9316 | 0.0975 | 0.8038 | 0.0089 | 0.0103 | 0.0125 | 0.0106 | 0.83 |
| S a | 0.6960 | 0.9823 | 0.1841 | 0.0077 | 0.0103 | 0.0157 | 0.0112 | 0.89 |
| S a | 0.0981 | 0.4278 | 0.8092 | 0.0079 | 0.0125 | 0.0140 | 0.0115 | 0.91 |
| S a | 0.5164 | 0.6361 | 0.1843 | 0.0078 | 0.0126 | 0.0136 | 0.0114 | 0.90 |
| S a | 0.6220 | 0.4529 | 0.8078 | 0.0082 | 0.0118 | 0.0130 | 0.0110 | 0.87 |
| S a | 0.3316 | 0.3136 | 0.1782 | 0.0083 | 0.0116 | 0.0140 | 0.0113 | 0.89 |
| S a | 0.8028 | 0.7747 | 0.8107 | 0.0089 | 0.0106 | 0.0141 | 0.0112 | 0.89 |
| S a | 0.2075 | 0.9877 | 0.1881 | 0.0083 | 0.0108 | 0.0127 | 0.0106 | 0.84 |
| S a | 0.2831 | 0.7693 | 0.8083 | 0.0081 | 0.0101 | 0.0163 | 0.0115 | 0.91 |
| S a | 0.0387 | 0.6601 | 0.1818 | 0.0077 | 0.0120 | 0.0139 | 0.0112 | 0.88 |
| S a | 0.4412 | 0.1065 | 0.8074 | 0.0081 | 0.0113 | 0.0126 | 0.0107 | 0.84 |
| S a | 0.8539 | 0.3182 | 0.1810 | 0.0079 | 0.0111 | 0.0138 | 0.0109 | 0.86 |
| Cl a | 0.3450 | 0.9143 | 0.6062 | 0.0121 | 0.0171 | 0.0294 | 0.0195 | 1.54 |
| Cl a | 0.6771 | 0.8411 | 0.3854 | 0.0139 | 0.0180 | 0.0258 | 0.0192 | 1.52 |
| Cl a | 0.9516 | 0.3051 | 0.5998 | 0.0138 | 0.0166 | 0.0712 | 0.0339 | 2.67 |
| Cl a | 0.4758 | 0.5335 | 0.3937 | 0.0138 | 0.0193 | 0.0409 | 0.0247 | 1.95 |
| Cl a | 0.4600 | 0.2403 | 0.6069 | 0.0141 | 0.0179 | 0.0256 | 0.0192 | 1.51 |
| Cl a | 0.3352 | 0.2120 | 0.3817 | 0.0123 | 0.0163 | 0.0467 | 0.0251 | 1.98 |
| Cl a | 0.1963 | 0.5998 | 0.6036 | 0.0141 | 0.0221 | 0.0356 | 0.0239 | 1.89 |
| Cl a | 0.1845 | 0.7729 | 0.3915 | 0.0135 | 0.0163 | 0.0755 | 0.0351 | 2.77 |
| Cl a | 0.6596 | 0.5483 | 0.5977 | 0.0136 | 0.0191 | 0.0397 | 0.0241 | 1.91 |
| Cl a | 0.9362 | 0.4794 | 0.3860 | 0.0141 | 0.0222 | 0.0360 | 0.0241 | 1.90 |
| Cl a | 0.7999 | 0.8728 | 0.6087 | 0.0120 | 0.0162 | 0.0467 | 0.0250 | 1.97 |
| Cl a | 0.7871 | 0.1668 | 0.3833 | 0.0122 | 0.0177 | 0.0295 | 0.0198 | 1.56 |
| Ca a | 0.8078 | 0.6590 | 0.3168 | 0.0130 | 0.0143 | 0.0260 | 0.0178 | 1.40 |
| Ca a | 0.7479 | 0.2619 | 0.7396 | 0.0098 | 0.0139 | 0.0152 | 0.0130 | 1.02 |
| Ca a | 0.4656 | 0.7352 | 0.5118 | 0.0105 | 0.0170 | 0.0420 | 0.0232 | 1.83 |
| Ca a | 0.6708 | 0.3452 | 0.4801 | 0.0104 | 0.0173 | 0.0423 | 0.0233 | 1.84 |
| Ca a | 0.5401 | 0.1695 | 0.2444 | 0.0095 | 0.0117 | 0.0136 | 0.0116 | 0.91 |
| Ca a | 0.9451 | 0.5976 | 0.7341 | 0.0115 | 0.0125 | 0.0144 | 0.0128 | 1.01 |
| Ca a | 0.0293 | 0.1501 | 0.2580 | 0.0093 | 0.0120 | 0.0162 | 0.0125 | 0.99 |
| Ca a | 0.3268 | 0.4219 | 0.6745 | 0.0133 | 0.0143 | 0.0258 | 0.0178 | 1.40 |
| Ca a | 0.1918 | 0.4897 | 0.2571 | 0.0112 | 0.0127 | 0.0151 | 0.0130 | 1.03 |
| Ca a | 0.5954 | 0.9184 | 0.7449 | 0.0092 | 0.0118 | 0.0128 | 0.0113 | 0.89 |
| Ca a | 0.3911 | 0.8249 | 0.2535 | 0.0103 | 0.0132 | 0.0158 | 0.0131 | 1.04 |
| Ca a | 0.1068 | 0.9355 | 0.7319 | 0.0095 | 0.0126 | 0.0158 | 0.0126 | 1.00 |

| T (K) | Mean U of O | Mean U of Al | Mean U of S | Mean U of Cl | Mean U of Ca |
| --- | --- | --- | --- | --- | --- |
| 0 | 0.0029 | 0.0021 | 0.0029 | 0.0042 | 0.0031 |
| 100 | 0.0039 | 0.0031 | 0.0046 | 0.0091 | 0.0058 |
| 200 | 0.0057 | 0.0047 | 0.0077 | 0.0166 | 0.0104 |
| 300 | 0.0078 | 0.0066 | 0.0111 | 0.0245 | 0.0152 |
| 400 | 0.0100 | 0.0085 | 0.0145 | 0.0324 | 0.0200 |
| 600 | 0.0145 | 0.0125 | 0.0216 | 0.0484 | 0.0298 |
| 900 | 0.0214 | 0.0186 | 0.0322 | 0.0724 | 0.0446 |

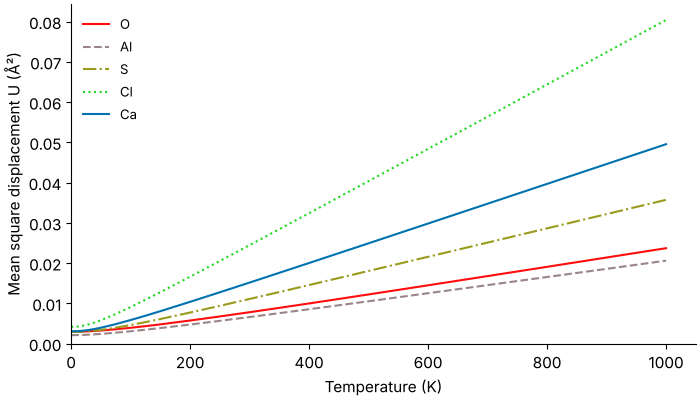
The harmonic mean square displacement along one direction in S9, averaged over directions and over each element's atoms. What remains at 0 K is zero-point motion.

#### The strongest X-ray line, worked through

For 0 0 1, d = 15.3803 Å, so 2θ = 5.74° and sin θ/λ = 0.0325 per Å. Each element's sum is over its atoms in the calculated cell of 60, and holds their phases and thermal factors.

| Element | f (electrons) | Sum, real part | Imaginary part |
| --- | --- | --- | --- |
| O | 7.91 | 11.889 | −0.347 |
| Al | 12.75 | 11.343 | −0.329 |
| S | 15.78 | 4.584 | −0.133 |
| Cl | 16.79 | −9.302 | 0.270 |
| Ca | 19.59 | −3.242 | 0.085 |

Adding f times each sum gives |F| = 91.4 electrons. The line's strength is |F|² times the number of equivalent reflections, 2, times the Lorentz and polarisation factor (1 + cos²2θ)/(sin²θ·cos θ) = 794.3. Neutrons have the same form without the factor 1 + cos²2θ.

#### Lines

From 2θ = 3.1° to 70°, 423 distinct reflections reach 1% of the strongest for X-rays or for neutrons. These are the 150 strongest. Reflections that overlap are listed apart.

| h k l | d (Å) | 2θ (°) | Equivalents | X-ray F (electrons) | X-ray strength (strongest = 100) | Neutron F (fm) | Neutron strength (strongest = 100) |
| --- | --- | --- | --- | --- | --- | --- | --- |
| 0 0 1 | 15.3803 | 5.74 | 2 | 91.4 | 100.0 | 16.9 | 19.9 |
| 0 1 0 | 11.2177 | 7.88 | 2 | 30.4 | 5.9 | 13.3 | 6.6 |
| 0 1 −1 | 9.4580 | 9.34 | 2 | 46.4 | 9.7 | 16.9 | 7.5 |
| 0 0 2 | 7.6901 | 11.50 | 2 | 18.7 | 1.0 | 65.5 | 75.3 |
| 1 −1 0 | 6.8234 | 12.96 | 2 | 48.9 | 5.5 | 17.4 | 4.2 |
| 1 0 −1 | 6.7155 | 13.17 | 2 | 61.1 | 8.4 | 18.0 | 4.3 |
| 0 2 −1 | 5.4213 | 16.34 | 2 | 113.1 | 18.5 | 39.5 | 13.7 |
| 0 0 3 | 5.1268 | 17.28 | 2 | 101.6 | 13.3 | 112.9 | 100.0 |
| 1 0 2 | 5.0058 | 17.70 | 2 | 72.0 | 6.4 | 21.6 | 3.5 |
| 1 1 1 | 4.9640 | 17.85 | 2 | 75.7 | 6.9 | 24.1 | 4.3 |
| 0 2 −2 | 4.7290 | 18.75 | 2 | 75.7 | 6.3 | 28.1 | 5.3 |
| 1 1 −2 | 4.7022 | 18.86 | 2 | 81.6 | 7.2 | 35.7 | 8.4 |
| 1 0 3 | 3.9927 | 22.25 | 2 | 77.9 | 4.6 | 20.7 | 2.0 |
| 0 0 4 | 3.8451 | 23.11 | 2 | 96.5 | 6.6 | 10.3 | 0.5 |
| 0 3 0 | 3.7392 | 23.78 | 2 | 52.7 | 1.9 | 58.7 | 14.6 |
| 0 3 −1 | 3.7072 | 23.99 | 2 | 57.6 | 2.2 | 76.1 | 24.0 |
| 1 −3 0 | 3.7048 | 24.00 | 2 | 78.8 | 4.1 | 27.9 | 3.2 |
| 2 −1 0 | 3.6694 | 24.24 | 2 | 57.2 | 2.1 | 51.5 | 10.8 |
| −2 1 1 | 3.6244 | 24.54 | 2 | 105.8 | 7.0 | 78.6 | 24.5 |
| 0 3 1 | 3.5638 | 24.97 | 2 | 96.4 | 5.6 | 24.6 | 2.3 |
| 1 1 3 | 3.5409 | 25.13 | 2 | 103.2 | 6.3 | 44.7 | 7.6 |
| 0 3 −2 | 3.4824 | 25.56 | 2 | 188.0 | 20.3 | 82.8 | 25.2 |
| −2 1 2 | 3.4014 | 26.18 | 2 | 49.7 | 1.3 | 52.9 | 9.8 |
| 1 −3 2 | 3.3872 | 26.29 | 2 | 105.5 | 6.0 | 32.5 | 3.7 |
| 1 2 2 | 3.3734 | 26.40 | 2 | 91.9 | 4.5 | 37.9 | 5.0 |
| 1 1 −4 | 3.3223 | 26.81 | 2 | 162.2 | 13.6 | 71.9 | 17.3 |
| 0 3 2 | 3.2547 | 27.38 | 2 | 238.1 | 28.1 | 89.5 | 25.8 |
| 2 −1 2 | 3.2288 | 27.60 | 2 | 110.0 | 5.9 | 21.1 | 1.4 |
| 0 3 −3 | 3.1527 | 28.28 | 2 | 148.4 | 10.2 | 30.9 | 2.9 |
| −2 1 3 | 3.0831 | 28.94 | 2 | 209.3 | 19.3 | 80.3 | 18.7 |
| 0 0 5 | 3.0761 | 29.00 | 2 | 251.5 | 27.7 | 165.6 | 79.2 |
| 1 1 4 | 2.9877 | 29.88 | 2 | 91.8 | 3.5 | 48.8 | 6.5 |
| 0 3 3 | 2.9047 | 30.76 | 2 | 79.5 | 2.4 | 72.0 | 13.4 |
| 2 −1 3 | 2.8936 | 30.88 | 2 | 198.9 | 15.2 | 117.7 | 35.5 |
| 0 3 −4 | 2.8037 | 31.89 | 2 | 78.4 | 2.2 | 46.5 | 5.2 |
| −1 4 1 | 2.7852 | 32.11 | 2 | 168.7 | 10.0 | 80.9 | 15.6 |
| 2 2 −1 | 2.7362 | 32.70 | 2 | 148.1 | 7.4 | 5.2 | 0.1 |
| 1 −4 2 | 2.7247 | 32.84 | 2 | 70.5 | 1.7 | 49.7 | 5.6 |
| 2 2 0 | 2.7246 | 32.84 | 2 | 201.3 | 13.6 | 58.2 | 7.7 |
| 0 4 −2 | 2.7107 | 33.02 | 2 | 83.4 | 2.3 | 45.0 | 4.6 |
| 2 2 −2 | 2.6641 | 33.61 | 2 | 133.8 | 5.7 | 95.2 | 19.8 |
| −1 4 2 | 2.6363 | 33.98 | 2 | 101.0 | 3.2 | 64.5 | 8.9 |
| 0 3 4 | 2.5726 | 34.85 | 2 | 55.9 | 0.9 | 58.7 | 7.1 |
| 2 −1 4 | 2.5701 | 34.88 | 2 | 273.7 | 22.0 | 143.1 | 41.8 |
| 1 1 5 | 2.5586 | 35.04 | 2 | 76.4 | 1.7 | 46.4 | 4.4 |
| 2 2 −3 | 2.5264 | 35.50 | 2 | 289.2 | 23.7 | 135.0 | 36.0 |
| 2 −4 0 | 2.5247 | 35.53 | 2 | 198.2 | 11.1 | 53.4 | 5.6 |
| 1 3 −4 | 2.5125 | 35.71 | 2 | 120.0 | 4.0 | 70.9 | 9.8 |
| 2 −2 4 | 2.5074 | 35.78 | 2 | 117.8 | 3.9 | 59.2 | 6.8 |
| 2 −4 1 | 2.4962 | 35.95 | 2 | 249.1 | 17.1 | 126.0 | 30.7 |
| −2 4 1 | 2.4867 | 36.09 | 2 | 232.2 | 14.7 | 136.7 | 35.9 |
| 0 3 −5 | 2.4824 | 36.16 | 2 | 55.1 | 0.8 | 49.8 | 4.7 |
| 2 2 2 | 2.4820 | 36.16 | 2 | 262.2 | 18.7 | 130.9 | 32.8 |
| −2 1 5 | 2.4391 | 36.82 | 2 | 262.5 | 18.0 | 142.1 | 37.4 |
| 1 4 −1 | 2.4272 | 37.01 | 2 | 76.6 | 1.5 | 60.4 | 6.7 |
| 1 4 0 | 2.4170 | 37.17 | 2 | 100.8 | 2.6 | 52.7 | 5.1 |
| −2 4 2 | 2.3903 | 37.60 | 2 | 164.6 | 6.8 | 59.9 | 6.4 |
| 3 0 −1 | 2.3847 | 37.69 | 2 | 76.4 | 1.4 | 60.2 | 6.4 |
| 3 0 0 | 2.3791 | 37.78 | 2 | 75.5 | 1.4 | 61.2 | 6.6 |
| 1 4 −2 | 2.3786 | 37.79 | 2 | 69.0 | 1.2 | 56.4 | 5.6 |
| −2 3 4 | 2.3599 | 38.10 | 2 | 116.4 | 3.3 | 62.6 | 6.8 |
| 1 4 1 | 2.3501 | 38.27 | 2 | 66.7 | 1.1 | 68.9 | 8.2 |
| 3 0 −2 | 2.3346 | 38.53 | 2 | 77.0 | 1.4 | 53.1 | 4.8 |
| 3 0 1 | 2.3190 | 38.80 | 2 | 95.5 | 2.1 | 50.1 | 4.2 |
| 2 2 3 | 2.3013 | 39.11 | 2 | 151.4 | 5.2 | 102.9 | 17.6 |
| 1 3 −5 | 2.2835 | 39.43 | 2 | 111.6 | 2.8 | 60.7 | 6.0 |
| 0 3 5 | 2.2814 | 39.47 | 2 | 113.3 | 2.9 | 81.6 | 10.9 |
| 1 4 −3 | 2.2808 | 39.48 | 2 | 55.8 | 0.7 | 53.3 | 4.6 |
| 2 −4 3 | 2.2758 | 39.57 | 2 | 111.1 | 2.8 | 57.2 | 5.3 |
| 1 4 2 | 2.2394 | 40.24 | 2 | 65.6 | 0.9 | 50.7 | 4.1 |
| 3 0 −3 | 2.2385 | 40.26 | 2 | 62.3 | 0.8 | 55.5 | 4.8 |
| 3 1 −1 | 2.2300 | 40.42 | 2 | 154.0 | 5.0 | 66.2 | 6.8 |
| 1 1 6 | 2.2253 | 40.50 | 2 | 76.7 | 1.2 | 53.0 | 4.4 |
| 3 0 2 | 2.2158 | 40.69 | 2 | 61.8 | 0.8 | 61.8 | 5.9 |
| 0 3 −6 | 2.2044 | 40.91 | 2 | 81.0 | 1.4 | 91.5 | 12.8 |
| −2 1 6 | 2.1707 | 41.57 | 2 | 254.2 | 12.9 | 130.8 | 25.5 |
| 2 2 −5 | 2.1637 | 41.71 | 2 | 144.6 | 4.1 | 58.0 | 5.0 |
| 1 4 −4 | 2.1509 | 41.97 | 2 | 53.9 | 0.6 | 53.7 | 4.2 |
| 2 −4 4 | 2.1221 | 42.57 | 2 | 193.5 | 7.1 | 133.1 | 25.3 |
| 1 1 −7 | 2.1221 | 42.57 | 2 | 84.9 | 1.4 | 67.1 | 6.4 |
| 3 0 −4 | 2.1124 | 42.77 | 2 | 61.0 | 0.7 | 58.3 | 4.8 |
| −2 4 4 | 2.0990 | 43.06 | 2 | 185.1 | 6.3 | 122.3 | 20.9 |
| 3 0 3 | 2.0857 | 43.35 | 2 | 54.3 | 0.5 | 58.6 | 4.7 |
| 1 3 5 | 2.0477 | 44.19 | 2 | 123.6 | 2.7 | 72.5 | 7.0 |
| 2 −1 6 | 2.0383 | 44.41 | 2 | 222.2 | 8.5 | 72.5 | 7.0 |
| 0 3 6 | 2.0344 | 44.50 | 2 | 232.7 | 9.3 | 59.2 | 4.6 |
| 3 2 −1 | 2.0318 | 44.56 | 2 | 104.5 | 1.9 | 60.1 | 4.8 |
| 2 2 −6 | 1.9813 | 45.76 | 2 | 19.3 | 0.1 | 61.0 | 4.7 |
| 0 3 −7 | 1.9697 | 46.04 | 2 | 334.7 | 17.8 | 129.2 | 20.8 |
| 1 4 4 | 1.9556 | 46.39 | 2 | 73.4 | 0.8 | 72.5 | 6.5 |
| −2 4 5 | 1.9403 | 46.78 | 2 | 66.9 | 0.7 | 57.8 | 4.0 |
| 0 0 8 | 1.9225 | 47.24 | 2 | 8.5 | 0.0 | 68.5 | 5.6 |
| 0 6 −1 | 1.8753 | 48.50 | 2 | 280.1 | 11.1 | 120.5 | 16.5 |
| 1 4 −6 | 1.8590 | 48.96 | 2 | 62.6 | 0.5 | 63.5 | 4.5 |
| −4 1 1 | 1.8377 | 49.57 | 2 | 103.2 | 1.4 | 67.2 | 5.0 |
| −4 2 1 | 1.8363 | 49.60 | 2 | 250.9 | 8.4 | 108.6 | 12.9 |
| 4 −2 0 | 1.8347 | 49.65 | 2 | 170.7 | 3.9 | 66.6 | 4.9 |
| 0 3 7 | 1.8271 | 49.87 | 2 | 226.4 | 6.8 | 100.6 | 11.0 |
| −4 2 2 | 1.8122 | 50.31 | 2 | 145.9 | 2.8 | 93.6 | 9.4 |
| 4 −2 1 | 1.8076 | 50.45 | 2 | 155.1 | 3.1 | 88.2 | 8.3 |
| −2 4 6 | 1.7882 | 51.03 | 2 | 63.2 | 0.5 | 64.4 | 4.3 |
| 3 3 −4 | 1.7186 | 53.26 | 2 | 130.7 | 1.9 | 82.6 | 6.7 |
| 1 4 −7 | 1.7184 | 53.27 | 2 | 82.8 | 0.8 | 66.2 | 4.3 |
| 1 6 −1 | 1.7178 | 53.28 | 2 | 91.2 | 0.9 | 83.7 | 6.8 |
| 1 6 0 | 1.7092 | 53.57 | 2 | 83.1 | 0.8 | 77.3 | 5.8 |
| 0 0 9 | 1.7089 | 53.58 | 2 | 239.9 | 6.5 | 135.1 | 17.6 |
| 4 1 1 | 1.6704 | 54.92 | 2 | 123.1 | 1.6 | 94.8 | 8.3 |
| 4 1 −3 | 1.6637 | 55.16 | 2 | 135.7 | 1.9 | 100.0 | 9.2 |
| 0 3 8 | 1.6530 | 55.55 | 2 | 203.8 | 4.3 | 152.0 | 21.1 |
| 2 5 2 | 1.6401 | 56.03 | 2 | 86.5 | 0.8 | 73.3 | 4.8 |
| 2 5 −4 | 1.6386 | 56.08 | 2 | 86.9 | 0.8 | 72.8 | 4.8 |
| 2 2 7 | 1.6236 | 56.65 | 2 | 95.0 | 0.9 | 84.9 | 6.4 |
| 0 3 −9 | 1.6073 | 57.27 | 2 | 193.2 | 3.6 | 126.7 | 14.0 |
| 1 6 3 | 1.5746 | 58.58 | 2 | 89.8 | 0.7 | 73.2 | 4.5 |
| −4 5 2 | 1.5730 | 58.64 | 2 | 119.8 | 1.3 | 77.5 | 5.0 |
| 3 0 −8 | 1.5678 | 58.85 | 2 | 91.8 | 0.8 | 72.3 | 4.4 |
| 3 3 −6 | 1.5674 | 58.87 | 2 | 140.4 | 1.8 | 90.4 | 6.8 |
| 4 −5 2 | 1.5594 | 59.20 | 2 | 145.3 | 1.9 | 92.7 | 7.1 |
| 1 −7 4 | 1.5564 | 59.33 | 2 | 71.9 | 0.5 | 73.8 | 4.5 |
| 2 −4 8 | 1.5384 | 60.09 | 2 | 130.5 | 1.5 | 84.3 | 5.7 |
| −2 4 8 | 1.5209 | 60.86 | 2 | 125.0 | 1.3 | 74.3 | 4.4 |
| 2 −1 9 | 1.5109 | 61.30 | 2 | 215.6 | 3.9 | 149.1 | 17.4 |
| 1 6 4 | 1.5066 | 61.50 | 2 | 59.6 | 0.3 | 72.2 | 4.1 |
| 3 3 5 | 1.4925 | 62.15 | 2 | 107.2 | 0.9 | 80.8 | 5.0 |
| 1 4 −9 | 1.4703 | 63.19 | 2 | 101.9 | 0.8 | 77.6 | 4.5 |
| −2 7 4 | 1.4672 | 63.34 | 2 | 187.4 | 2.7 | 99.8 | 7.4 |
| 2 −7 5 | 1.4583 | 63.77 | 2 | 174.5 | 2.3 | 98.2 | 7.1 |
| −2 1 10 | 1.4536 | 64.00 | 2 | 177.6 | 2.4 | 145.6 | 15.6 |
| 1 −8 1 | 1.4473 | 64.31 | 2 | 117.0 | 1.0 | 102.3 | 7.6 |
| 1 −8 0 | 1.4442 | 64.47 | 2 | 111.3 | 0.9 | 102.3 | 7.6 |
| 1 −8 2 | 1.4377 | 64.79 | 2 | 100.2 | 0.7 | 90.2 | 5.9 |
| 2 5 5 | 1.4351 | 64.93 | 2 | 143.9 | 1.5 | 98.8 | 7.0 |
| 2 5 −7 | 1.4331 | 65.03 | 2 | 135.3 | 1.3 | 94.2 | 6.4 |
| −1 8 1 | 1.4287 | 65.26 | 2 | 98.6 | 0.7 | 87.8 | 5.5 |
| −5 4 1 | 1.4203 | 65.69 | 2 | 107.2 | 0.8 | 96.7 | 6.6 |
| 5 −4 0 | 1.4200 | 65.70 | 2 | 114.0 | 0.9 | 100.9 | 7.2 |
| 1 −8 3 | 1.4161 | 65.91 | 2 | 102.9 | 0.7 | 99.6 | 7.0 |
| −5 4 2 | 1.4086 | 66.30 | 2 | 111.7 | 0.9 | 105.8 | 7.8 |
| 5 −4 1 | 1.4078 | 66.35 | 2 | 106.3 | 0.8 | 98.9 | 6.8 |
| −2 7 5 | 1.4055 | 66.47 | 2 | 102.3 | 0.7 | 80.0 | 4.5 |
| −1 8 2 | 1.4018 | 66.67 | 2 | 87.5 | 0.5 | 92.1 | 5.9 |
| 2 −7 6 | 1.3960 | 66.98 | 2 | 114.1 | 0.9 | 79.7 | 4.4 |
| −5 4 3 | 1.3859 | 67.54 | 2 | 80.7 | 0.4 | 82.5 | 4.6 |
| 5 −4 2 | 1.3845 | 67.61 | 2 | 84.3 | 0.5 | 83.1 | 4.7 |
| 4 4 0 | 1.3623 | 68.86 | 2 | 180.2 | 2.1 | 157.8 | 16.6 |
| 4 4 −3 | 1.3549 | 69.29 | 2 | 192.9 | 2.4 | 145.7 | 14.0 |
| 4 1 6 | 1.3546 | 69.31 | 2 | 244.4 | 3.8 | 169.4 | 18.9 |
| 5 −4 3 | 1.3517 | 69.48 | 2 | 64.1 | 0.3 | 79.4 | 4.1 |
| −1 7 6 | 1.3481 | 69.69 | 2 | 107.3 | 0.7 | 81.7 | 4.4 |
| 4 4 1 | 1.3438 | 69.95 | 2 | 145.9 | 1.3 | 83.7 | 4.6 |

### Limits

As a test, six supercells were drawn from the harmonic phonons' own distribution of displacements, with zero-point motion. This is the rms force that the harmonic constants miss in them, as a share of the whole, at the first of 100, 300 and 600 K where it passes 40%. A large share need not shift an element's mean frequency much.

| T (K) | All atoms of S9 | O | Al | S | Cl | Ca |
| --- | --- | --- | --- | --- | --- | --- |
| 600 | 28% | 23% | 25% | 28% | 42% | 39% |

Texture, absorption, anomalous scattering and diffuse scattering are left out. For Cl in S9 42% of the rms force isn't harmonic at 600 K, so that element's motion is rough from there. No separate long-range electric term is added to the phonons, so the splitting of longitudinal from transverse optical modes is missing at Γ and rough near it.

## Local structure and the atoms' vibrations of polymorph S9

The phonons here are calculated in the learned interatomic potential that was used for the structure search.

Total scattering and X-ray absorption fine structure see distances between atoms, blurred by vibration. Neighbours tend to move together, so the blur is less than their separate motions would give. For two atoms joined by the unit vector d, the mean square relative displacement is σ² = d·U₁·d + d·U₂·d − 2⟨(d·u₁)(d·u₂)⟩, where U is an atom's own mean square displacement and the last term is summed over all the phonons with their phases.

### Polymorph S9

The phonons are the learned potential's, from a supercell of 300 atoms and a mesh of 10×6×4 wave vectors. Distances are those of its static structure, with no thermal expansion.

#### Near contacts

Each row is a set of contacts that symmetry makes equal, in the first shell of its two elements. Two elements are listed if their shortest distance is within 1.25 times the larger of their nearest-neighbour distances. A shell ends at the widest gap in their distances that begins within 1.35 times the shortest. σ² is in Å². The last column is the share of the two atoms' separate motion at 300 K that their moving together removes.

| Pair | Length (Å) | In the primitive cell | σ² at 20 K | σ² at 100 K | σ² at 200 K | σ² at 300 K | σ² at 450 K | σ² at 600 K | Correlation |
| --- | --- | --- | --- | --- | --- | --- | --- | --- | --- |
| Al–O | 1.789 | 1 | 0.0024 | 0.0025 | 0.0025 | 0.0027 | 0.0032 | 0.0038 | 76% |
| Al–O | 1.792 | 1 | 0.0025 | 0.0025 | 0.0026 | 0.0028 | 0.0033 | 0.0039 | 78% |
| Al–O | 1.793 | 1 | 0.0025 | 0.0025 | 0.0026 | 0.0028 | 0.0033 | 0.0039 | 79% |
| Al–O | 1.798 | 1 | 0.0025 | 0.0025 | 0.0026 | 0.0028 | 0.0033 | 0.0039 | 75% |
| Al–O | 1.798 | 1 | 0.0025 | 0.0025 | 0.0026 | 0.0028 | 0.0033 | 0.0040 | 78% |
| Al–O | 1.798 | 1 | 0.0025 | 0.0025 | 0.0026 | 0.0028 | 0.0033 | 0.0040 | 77% |
| Al–O | 1.798 | 1 | 0.0025 | 0.0025 | 0.0026 | 0.0028 | 0.0033 | 0.0040 | 79% |
| Al–O | 1.799 | 1 | 0.0025 | 0.0025 | 0.0026 | 0.0028 | 0.0033 | 0.0040 | 74% |
| Al–O | 1.799 | 1 | 0.0025 | 0.0025 | 0.0026 | 0.0028 | 0.0034 | 0.0040 | 79% |
| Al–O | 1.800 | 1 | 0.0025 | 0.0025 | 0.0026 | 0.0028 | 0.0033 | 0.0040 | 74% |
| Al–O | 1.801 | 1 | 0.0025 | 0.0025 | 0.0026 | 0.0028 | 0.0034 | 0.0040 | 75% |
| Al–O | 1.801 | 1 | 0.0025 | 0.0025 | 0.0026 | 0.0028 | 0.0033 | 0.0040 | 74% |
| Al–O | 1.801 | 1 | 0.0025 | 0.0025 | 0.0026 | 0.0028 | 0.0034 | 0.0040 | 75% |
| Al–O | 1.802 | 1 | 0.0025 | 0.0025 | 0.0026 | 0.0029 | 0.0034 | 0.0041 | 75% |
| Al–O | 1.802 | 1 | 0.0025 | 0.0026 | 0.0026 | 0.0029 | 0.0034 | 0.0041 | 76% |
| Al–O | 1.802 | 1 | 0.0025 | 0.0025 | 0.0026 | 0.0028 | 0.0034 | 0.0040 | 74% |
| Al–O | 1.803 | 1 | 0.0025 | 0.0025 | 0.0026 | 0.0028 | 0.0034 | 0.0040 | 73% |
| Al–O | 1.804 | 1 | 0.0025 | 0.0026 | 0.0026 | 0.0029 | 0.0034 | 0.0041 | 74% |
| Al–O | 1.804 | 1 | 0.0025 | 0.0025 | 0.0026 | 0.0029 | 0.0034 | 0.0041 | 73% |
| Al–O | 1.805 | 1 | 0.0026 | 0.0026 | 0.0027 | 0.0029 | 0.0035 | 0.0042 | 78% |
| Al–O | 1.806 | 1 | 0.0026 | 0.0026 | 0.0027 | 0.0029 | 0.0035 | 0.0042 | 78% |
| Al–O | 1.807 | 1 | 0.0026 | 0.0026 | 0.0027 | 0.0029 | 0.0035 | 0.0042 | 74% |
| Al–O | 1.807 | 1 | 0.0026 | 0.0026 | 0.0027 | 0.0029 | 0.0035 | 0.0041 | 75% |
| Al–O | 1.807 | 1 | 0.0026 | 0.0026 | 0.0027 | 0.0029 | 0.0035 | 0.0042 | 77% |
| Al–O | 1.807 | 1 | 0.0025 | 0.0026 | 0.0027 | 0.0029 | 0.0034 | 0.0041 | 75% |
| Al–O | 1.808 | 1 | 0.0026 | 0.0026 | 0.0027 | 0.0029 | 0.0035 | 0.0042 | 77% |
| Al–O | 1.808 | 1 | 0.0026 | 0.0026 | 0.0027 | 0.0029 | 0.0035 | 0.0042 | 79% |
| Al–O | 1.809 | 1 | 0.0026 | 0.0026 | 0.0027 | 0.0030 | 0.0035 | 0.0042 | 75% |
| Al–O | 1.810 | 1 | 0.0026 | 0.0026 | 0.0027 | 0.0029 | 0.0035 | 0.0042 | 74% |
| Al–O | 1.811 | 1 | 0.0026 | 0.0026 | 0.0027 | 0.0030 | 0.0035 | 0.0043 | 77% |
| Al–O | 1.811 | 1 | 0.0026 | 0.0026 | 0.0027 | 0.0030 | 0.0035 | 0.0043 | 76% |
| Al–O | 1.813 | 1 | 0.0026 | 0.0026 | 0.0027 | 0.0029 | 0.0035 | 0.0042 | 74% |
| Al–O | 1.813 | 1 | 0.0026 | 0.0026 | 0.0027 | 0.0030 | 0.0036 | 0.0043 | 75% |
| Al–O | 1.817 | 1 | 0.0026 | 0.0026 | 0.0028 | 0.0030 | 0.0036 | 0.0044 | 73% |
| Al–O | 1.819 | 1 | 0.0026 | 0.0027 | 0.0028 | 0.0030 | 0.0037 | 0.0044 | 74% |
| Al–O | 1.821 | 1 | 0.0027 | 0.0027 | 0.0028 | 0.0031 | 0.0037 | 0.0045 | 74% |
| Al–S | 2.138 | 1 | 0.0021 | 0.0021 | 0.0023 | 0.0026 | 0.0032 | 0.0039 | 87% |
| Al–S | 2.138 | 1 | 0.0021 | 0.0021 | 0.0023 | 0.0026 | 0.0032 | 0.0039 | 87% |
| Al–S | 2.145 | 1 | 0.0021 | 0.0022 | 0.0023 | 0.0026 | 0.0032 | 0.0040 | 86% |
| Al–S | 2.148 | 1 | 0.0022 | 0.0022 | 0.0023 | 0.0026 | 0.0033 | 0.0040 | 86% |
| Al–S | 2.149 | 1 | 0.0022 | 0.0022 | 0.0023 | 0.0026 | 0.0032 | 0.0040 | 84% |
| Al–S | 2.151 | 1 | 0.0022 | 0.0022 | 0.0023 | 0.0026 | 0.0033 | 0.0041 | 85% |
| Al–S | 2.152 | 1 | 0.0022 | 0.0022 | 0.0023 | 0.0026 | 0.0033 | 0.0040 | 83% |
| Al–S | 2.154 | 1 | 0.0022 | 0.0022 | 0.0023 | 0.0026 | 0.0033 | 0.0041 | 84% |
| Al–S | 2.154 | 1 | 0.0022 | 0.0022 | 0.0023 | 0.0027 | 0.0033 | 0.0041 | 85% |
| Al–S | 2.156 | 1 | 0.0022 | 0.0022 | 0.0024 | 0.0027 | 0.0033 | 0.0041 | 84% |
| Al–S | 2.156 | 1 | 0.0022 | 0.0022 | 0.0024 | 0.0027 | 0.0034 | 0.0042 | 86% |
| Al–S | 2.158 | 1 | 0.0022 | 0.0022 | 0.0024 | 0.0027 | 0.0034 | 0.0042 | 86% |
| S–Cl | 3.368 | 1 | 0.0051 | 0.0069 | 0.0110 | 0.0156 | 0.0228 | 0.0300 | 50% |
| S–Cl | 3.389 | 1 | 0.0049 | 0.0067 | 0.0106 | 0.0150 | 0.0219 | 0.0289 | 39% |
| S–Cl | 3.405 | 1 | 0.0053 | 0.0071 | 0.0114 | 0.0162 | 0.0236 | 0.0312 | 52% |
| S–Cl | 3.413 | 1 | 0.0050 | 0.0070 | 0.0112 | 0.0160 | 0.0233 | 0.0308 | 38% |
| S–Cl | 3.495 | 1 | 0.0065 | 0.0100 | 0.0170 | 0.0246 | 0.0362 | 0.0480 | 33% |
| S–Cl | 3.496 | 1 | 0.0051 | 0.0067 | 0.0106 | 0.0149 | 0.0218 | 0.0287 | 38% |
| S–Cl | 3.513 | 1 | 0.0052 | 0.0070 | 0.0111 | 0.0157 | 0.0230 | 0.0303 | 39% |
| S–Cl | 3.534 | 1 | 0.0067 | 0.0102 | 0.0174 | 0.0252 | 0.0372 | 0.0493 | 37% |
| S–Cl | 3.546 | 1 | 0.0056 | 0.0082 | 0.0134 | 0.0192 | 0.0282 | 0.0372 | 35% |
| S–Cl | 3.547 | 1 | 0.0049 | 0.0067 | 0.0106 | 0.0150 | 0.0219 | 0.0289 | 35% |
| S–Cl | 3.598 | 1 | 0.0060 | 0.0089 | 0.0147 | 0.0211 | 0.0310 | 0.0411 | 34% |
| S–Cl | 3.612 | 1 | 0.0051 | 0.0071 | 0.0113 | 0.0160 | 0.0233 | 0.0308 | 36% |
| S–Cl | 3.627 | 1 | 0.0053 | 0.0076 | 0.0123 | 0.0176 | 0.0257 | 0.0340 | 34% |
| S–Cl | 3.669 | 1 | 0.0055 | 0.0078 | 0.0127 | 0.0181 | 0.0266 | 0.0351 | 37% |
| S–Cl | 3.718 | 1 | 0.0053 | 0.0071 | 0.0112 | 0.0159 | 0.0232 | 0.0306 | 39% |
| S–Cl | 3.735 | 1 | 0.0057 | 0.0082 | 0.0135 | 0.0193 | 0.0283 | 0.0374 | 38% |
| S–Cl | 3.758 | 1 | 0.0055 | 0.0073 | 0.0116 | 0.0165 | 0.0241 | 0.0318 | 39% |
| S–Cl | 3.759 | 1 | 0.0057 | 0.0082 | 0.0135 | 0.0193 | 0.0283 | 0.0374 | 40% |
| S–Cl | 3.852 | 1 | 0.0055 | 0.0078 | 0.0127 | 0.0181 | 0.0265 | 0.0350 | 34% |
| S–Cl | 3.893 | 1 | 0.0055 | 0.0078 | 0.0127 | 0.0182 | 0.0266 | 0.0351 | 37% |
| S–Cl | 3.980 | 1 | 0.0061 | 0.0102 | 0.0176 | 0.0254 | 0.0375 | 0.0497 | 14% |
| S–Cl | 3.989 | 1 | 0.0063 | 0.0107 | 0.0185 | 0.0268 | 0.0396 | 0.0525 | 15% |
| S–Cl | 4.071 | 1 | 0.0070 | 0.0135 | 0.0242 | 0.0353 | 0.0524 | 0.0695 | 22% |
| S–Cl | 4.101 | 1 | 0.0071 | 0.0135 | 0.0240 | 0.0351 | 0.0520 | 0.0690 | 26% |
| Ca–S | 2.701 | 1 | 0.0032 | 0.0035 | 0.0046 | 0.0060 | 0.0084 | 0.0109 | 69% |
| Ca–S | 2.711 | 1 | 0.0034 | 0.0037 | 0.0048 | 0.0063 | 0.0089 | 0.0116 | 72% |
| Ca–S | 2.728 | 1 | 0.0034 | 0.0037 | 0.0049 | 0.0065 | 0.0091 | 0.0119 | 68% |
| Ca–S | 2.737 | 1 | 0.0034 | 0.0037 | 0.0049 | 0.0065 | 0.0092 | 0.0120 | 65% |
| Ca–S | 2.744 | 1 | 0.0037 | 0.0040 | 0.0053 | 0.0071 | 0.0101 | 0.0132 | 70% |
| Ca–S | 2.748 | 1 | 0.0036 | 0.0040 | 0.0055 | 0.0075 | 0.0106 | 0.0139 | 62% |
| Ca–S | 2.752 | 1 | 0.0037 | 0.0041 | 0.0056 | 0.0075 | 0.0107 | 0.0139 | 66% |
| Ca–S | 2.754 | 1 | 0.0036 | 0.0039 | 0.0052 | 0.0070 | 0.0099 | 0.0129 | 68% |
| Ca–S | 2.755 | 1 | 0.0037 | 0.0041 | 0.0055 | 0.0074 | 0.0105 | 0.0137 | 70% |
| Ca–S | 2.758 | 1 | 0.0038 | 0.0041 | 0.0056 | 0.0075 | 0.0107 | 0.0140 | 70% |
| Ca–S | 2.761 | 1 | 0.0039 | 0.0042 | 0.0057 | 0.0077 | 0.0109 | 0.0142 | 71% |
| Ca–S | 2.764 | 1 | 0.0036 | 0.0040 | 0.0054 | 0.0072 | 0.0102 | 0.0133 | 64% |
| Ca–S | 2.773 | 1 | 0.0038 | 0.0042 | 0.0058 | 0.0078 | 0.0111 | 0.0146 | 70% |
| Ca–S | 2.779 | 1 | 0.0038 | 0.0043 | 0.0059 | 0.0080 | 0.0115 | 0.0150 | 67% |
| Ca–S | 2.797 | 1 | 0.0040 | 0.0045 | 0.0063 | 0.0086 | 0.0123 | 0.0161 | 68% |
| Ca–S | 2.800 | 1 | 0.0039 | 0.0044 | 0.0062 | 0.0084 | 0.0120 | 0.0157 | 57% |
| Ca–S | 2.804 | 1 | 0.0039 | 0.0044 | 0.0063 | 0.0085 | 0.0122 | 0.0159 | 56% |
| Ca–S | 2.813 | 1 | 0.0041 | 0.0047 | 0.0067 | 0.0091 | 0.0131 | 0.0172 | 65% |
| Ca–S | 2.815 | 1 | 0.0041 | 0.0046 | 0.0065 | 0.0089 | 0.0128 | 0.0168 | 60% |
| Ca–S | 2.824 | 1 | 0.0042 | 0.0049 | 0.0071 | 0.0098 | 0.0141 | 0.0185 | 61% |
| Ca–S | 2.824 | 1 | 0.0042 | 0.0048 | 0.0068 | 0.0093 | 0.0134 | 0.0175 | 59% |
| Ca–S | 2.840 | 1 | 0.0042 | 0.0049 | 0.0071 | 0.0098 | 0.0141 | 0.0185 | 58% |
| Ca–S | 2.847 | 1 | 0.0045 | 0.0052 | 0.0077 | 0.0106 | 0.0153 | 0.0201 | 60% |
| Ca–S | 2.848 | 1 | 0.0043 | 0.0050 | 0.0073 | 0.0101 | 0.0145 | 0.0190 | 57% |
| Ca–S | 2.850 | 1 | 0.0041 | 0.0048 | 0.0070 | 0.0096 | 0.0137 | 0.0180 | 51% |
| Ca–S | 2.857 | 1 | 0.0045 | 0.0051 | 0.0074 | 0.0102 | 0.0146 | 0.0192 | 56% |
| Ca–S | 2.865 | 1 | 0.0045 | 0.0052 | 0.0075 | 0.0104 | 0.0149 | 0.0196 | 55% |
| Ca–S | 2.879 | 1 | 0.0043 | 0.0052 | 0.0076 | 0.0105 | 0.0152 | 0.0200 | 48% |
| Ca–S | 2.886 | 1 | 0.0046 | 0.0055 | 0.0083 | 0.0115 | 0.0166 | 0.0219 | 49% |
| Ca–S | 2.894 | 1 | 0.0047 | 0.0057 | 0.0087 | 0.0121 | 0.0175 | 0.0231 | 47% |
| Ca–S | 2.908 | 1 | 0.0047 | 0.0058 | 0.0088 | 0.0123 | 0.0178 | 0.0234 | 50% |
| Ca–S | 2.914 | 1 | 0.0047 | 0.0058 | 0.0088 | 0.0122 | 0.0178 | 0.0234 | 46% |
| Ca–S | 2.922 | 1 | 0.0048 | 0.0059 | 0.0090 | 0.0126 | 0.0182 | 0.0240 | 46% |
| Ca–S | 2.925 | 1 | 0.0048 | 0.0061 | 0.0095 | 0.0133 | 0.0193 | 0.0255 | 47% |
| Ca–S | 2.942 | 1 | 0.0054 | 0.0069 | 0.0109 | 0.0154 | 0.0225 | 0.0296 | 43% |
| Ca–S | 2.953 | 1 | 0.0055 | 0.0070 | 0.0111 | 0.0158 | 0.0230 | 0.0304 | 42% |
| Cl–Cl | 3.313 | 1 | 0.0052 | 0.0067 | 0.0106 | 0.0149 | 0.0218 | 0.0288 | 48% |
| Cl–Cl | 3.439 | 1 | 0.0067 | 0.0104 | 0.0177 | 0.0257 | 0.0379 | 0.0502 | 67% |
| Cl–Cl | 3.440 | 1 | 0.0067 | 0.0105 | 0.0180 | 0.0261 | 0.0385 | 0.0511 | 67% |
| Cl–Cl | 3.475 | 1 | 0.0055 | 0.0074 | 0.0118 | 0.0168 | 0.0245 | 0.0324 | 39% |
| Cl–Cl | 3.477 | 1 | 0.0057 | 0.0074 | 0.0118 | 0.0168 | 0.0246 | 0.0325 | 55% |
| Cl–Cl | 3.484 | 1 | 0.0057 | 0.0074 | 0.0119 | 0.0169 | 0.0247 | 0.0327 | 54% |
| Cl–Cl | 3.501 | 1 | 0.0065 | 0.0096 | 0.0161 | 0.0233 | 0.0343 | 0.0455 | 58% |
| Cl–Cl | 3.504 | 1 | 0.0058 | 0.0077 | 0.0124 | 0.0178 | 0.0260 | 0.0344 | 65% |
| Cl–Cl | 3.506 | 1 | 0.0058 | 0.0077 | 0.0124 | 0.0177 | 0.0259 | 0.0342 | 65% |
| Cl–Cl | 3.507 | 1 | 0.0056 | 0.0075 | 0.0122 | 0.0173 | 0.0254 | 0.0335 | 38% |
| Cl–Cl | 3.512 | 1 | 0.0057 | 0.0077 | 0.0123 | 0.0176 | 0.0258 | 0.0341 | 53% |
| Cl–Cl | 3.517 | 1 | 0.0057 | 0.0078 | 0.0125 | 0.0179 | 0.0262 | 0.0346 | 52% |
| Cl–Cl | 3.518 | 1 | 0.0067 | 0.0098 | 0.0166 | 0.0239 | 0.0353 | 0.0467 | 57% |
| Cl–Cl | 3.589 | 1 | 0.0066 | 0.0097 | 0.0164 | 0.0237 | 0.0349 | 0.0462 | 56% |
| Cl–Cl | 3.593 | 1 | 0.0080 | 0.0133 | 0.0235 | 0.0343 | 0.0508 | 0.0675 | 56% |
| Cl–Cl | 3.594 | 1 | 0.0066 | 0.0096 | 0.0162 | 0.0234 | 0.0345 | 0.0457 | 55% |
| Cl–Cl | 3.595 | 1 | 0.0060 | 0.0087 | 0.0145 | 0.0208 | 0.0306 | 0.0405 | 35% |
| Cl–Cl | 3.612 | 1 | 0.0061 | 0.0088 | 0.0146 | 0.0209 | 0.0308 | 0.0407 | 33% |
| Cl–Cl | 3.620 | 1 | 0.0082 | 0.0137 | 0.0242 | 0.0354 | 0.0525 | 0.0697 | 54% |
| Cl–Cl | 3.669 | 1 | 0.0078 | 0.0137 | 0.0244 | 0.0356 | 0.0528 | 0.0701 | 30% |
| Cl–Cl | 3.670 | 1 | 0.0078 | 0.0137 | 0.0243 | 0.0356 | 0.0527 | 0.0700 | 30% |
| Cl–Cl | 3.774 | 1 | 0.0092 | 0.0159 | 0.0286 | 0.0420 | 0.0624 | 0.0829 | 31% |
| Cl–Cl | 3.849 | 1 | 0.0080 | 0.0146 | 0.0260 | 0.0381 | 0.0566 | 0.0752 | 22% |
| Cl–Cl | 3.862 | 1 | 0.0081 | 0.0152 | 0.0272 | 0.0399 | 0.0592 | 0.0787 | 20% |
| Cl–Cl | 3.866 | 1 | 0.0086 | 0.0150 | 0.0268 | 0.0393 | 0.0584 | 0.0775 | 63% |
| Cl–Cl | 3.898 | 1 | 0.0086 | 0.0151 | 0.0270 | 0.0395 | 0.0587 | 0.0779 | 61% |
| Cl–Cl | 3.927 | 1 | 0.0067 | 0.0102 | 0.0173 | 0.0250 | 0.0369 | 0.0488 | 30% |
| Cl–Cl | 3.943 | 1 | 0.0068 | 0.0103 | 0.0175 | 0.0254 | 0.0375 | 0.0496 | 30% |
| Cl–Cl | 3.986 | 1 | 0.0077 | 0.0137 | 0.0243 | 0.0356 | 0.0527 | 0.0700 | 35% |
| Cl–Cl | 3.988 | 1 | 0.0078 | 0.0152 | 0.0275 | 0.0403 | 0.0598 | 0.0795 | 18% |
| Cl–Cl | 3.991 | 1 | 0.0078 | 0.0142 | 0.0253 | 0.0370 | 0.0549 | 0.0729 | 36% |
| Cl–Cl | 4.012 | 1 | 0.0078 | 0.0153 | 0.0275 | 0.0404 | 0.0600 | 0.0796 | 19% |
| Cl–Cl | 4.088 | 1 | 0.0075 | 0.0127 | 0.0223 | 0.0325 | 0.0481 | 0.0639 | 12% |
| Cl–Cl | 4.103 | 1 | 0.0076 | 0.0129 | 0.0227 | 0.0332 | 0.0491 | 0.0652 | 10% |
| Ca–Cl | 2.698 | 1 | 0.0038 | 0.0043 | 0.0060 | 0.0081 | 0.0116 | 0.0152 | 80% |
| Ca–Cl | 2.699 | 1 | 0.0038 | 0.0043 | 0.0060 | 0.0081 | 0.0116 | 0.0152 | 80% |
| Ca–Cl | 2.706 | 1 | 0.0038 | 0.0043 | 0.0059 | 0.0081 | 0.0116 | 0.0151 | 68% |
| Ca–Cl | 2.709 | 1 | 0.0039 | 0.0043 | 0.0060 | 0.0082 | 0.0117 | 0.0154 | 70% |
| Ca–Cl | 2.713 | 1 | 0.0040 | 0.0045 | 0.0064 | 0.0087 | 0.0125 | 0.0164 | 79% |
| Ca–Cl | 2.716 | 1 | 0.0039 | 0.0044 | 0.0062 | 0.0084 | 0.0121 | 0.0158 | 71% |
| Ca–Cl | 2.716 | 1 | 0.0040 | 0.0045 | 0.0064 | 0.0088 | 0.0127 | 0.0166 | 78% |
| Ca–Cl | 2.719 | 1 | 0.0040 | 0.0044 | 0.0062 | 0.0085 | 0.0121 | 0.0159 | 70% |
| Ca–Cl | 2.731 | 1 | 0.0040 | 0.0046 | 0.0066 | 0.0091 | 0.0130 | 0.0171 | 67% |
| Ca–Cl | 2.737 | 1 | 0.0041 | 0.0047 | 0.0068 | 0.0093 | 0.0134 | 0.0176 | 66% |
| Ca–Cl | 2.750 | 1 | 0.0042 | 0.0048 | 0.0070 | 0.0097 | 0.0139 | 0.0183 | 70% |
| Ca–Cl | 2.752 | 1 | 0.0042 | 0.0049 | 0.0070 | 0.0097 | 0.0140 | 0.0184 | 70% |
| Ca–Cl | 2.753 | 1 | 0.0042 | 0.0049 | 0.0072 | 0.0100 | 0.0144 | 0.0189 | 71% |
| Ca–Cl | 2.753 | 1 | 0.0042 | 0.0049 | 0.0072 | 0.0099 | 0.0143 | 0.0188 | 71% |
| Ca–Cl | 2.755 | 1 | 0.0043 | 0.0050 | 0.0073 | 0.0101 | 0.0146 | 0.0192 | 61% |
| Ca–Cl | 2.759 | 1 | 0.0043 | 0.0050 | 0.0074 | 0.0103 | 0.0148 | 0.0195 | 60% |
| Ca–Cl | 2.767 | 1 | 0.0044 | 0.0051 | 0.0076 | 0.0105 | 0.0152 | 0.0200 | 60% |
| Ca–Cl | 2.769 | 1 | 0.0044 | 0.0052 | 0.0076 | 0.0106 | 0.0154 | 0.0202 | 60% |
| Ca–Cl | 2.773 | 1 | 0.0045 | 0.0051 | 0.0076 | 0.0105 | 0.0151 | 0.0199 | 68% |
| Ca–Cl | 2.779 | 1 | 0.0045 | 0.0053 | 0.0079 | 0.0111 | 0.0160 | 0.0211 | 64% |
| Ca–Cl | 2.782 | 1 | 0.0045 | 0.0053 | 0.0078 | 0.0109 | 0.0158 | 0.0208 | 66% |
| Ca–Cl | 2.783 | 1 | 0.0045 | 0.0053 | 0.0079 | 0.0111 | 0.0160 | 0.0211 | 62% |
| Ca–Cl | 2.792 | 1 | 0.0049 | 0.0060 | 0.0092 | 0.0129 | 0.0187 | 0.0247 | 79% |
| Ca–Cl | 2.794 | 1 | 0.0047 | 0.0058 | 0.0088 | 0.0123 | 0.0179 | 0.0236 | 69% |
| Ca–Cl | 2.795 | 1 | 0.0049 | 0.0061 | 0.0094 | 0.0132 | 0.0193 | 0.0254 | 78% |
| Ca–Cl | 2.798 | 1 | 0.0047 | 0.0058 | 0.0089 | 0.0126 | 0.0182 | 0.0241 | 69% |
| Ca–Cl | 2.823 | 1 | 0.0049 | 0.0059 | 0.0091 | 0.0128 | 0.0186 | 0.0245 | 55% |
| Ca–Cl | 2.825 | 1 | 0.0049 | 0.0059 | 0.0091 | 0.0128 | 0.0186 | 0.0245 | 55% |
| Ca–Cl | 2.838 | 1 | 0.0051 | 0.0065 | 0.0102 | 0.0144 | 0.0210 | 0.0278 | 58% |
| Ca–Cl | 2.840 | 1 | 0.0051 | 0.0065 | 0.0102 | 0.0145 | 0.0211 | 0.0279 | 58% |
| Ca–Cl | 2.865 | 1 | 0.0056 | 0.0081 | 0.0134 | 0.0193 | 0.0283 | 0.0375 | 61% |
| Ca–Cl | 2.873 | 1 | 0.0057 | 0.0083 | 0.0138 | 0.0198 | 0.0291 | 0.0385 | 60% |
| Ca–Cl | 2.874 | 1 | 0.0053 | 0.0070 | 0.0111 | 0.0159 | 0.0232 | 0.0307 | 52% |
| Ca–Cl | 2.874 | 1 | 0.0053 | 0.0070 | 0.0111 | 0.0158 | 0.0231 | 0.0305 | 52% |
| Ca–Cl | 2.904 | 1 | 0.0059 | 0.0081 | 0.0134 | 0.0193 | 0.0283 | 0.0374 | 47% |
| Ca–Cl | 2.906 | 1 | 0.0059 | 0.0081 | 0.0134 | 0.0193 | 0.0283 | 0.0375 | 47% |
| Ca–Cl | 3.200 | 1 | 0.0125 | 0.0344 | 0.0658 | 0.0978 | 0.1461 | 0.1945 | −30% |
| Ca–Cl | 3.218 | 1 | 0.0128 | 0.0357 | 0.0683 | 0.1016 | 0.1518 | 0.2022 | −32% |

Where a shell is narrow, a measurement sees its thermal σ² and the static variance of its lengths added together. By kind, and split at any gap of over 0.2 Å, these are:

| Pair | Contacts in the primitive cell | Mean length (Å) | Static variance (Å²) | Thermal σ² at 20 K (Å²) | At 300 K | Range of lengths (Å) | Range of σ² at 300 K |
| --- | --- | --- | --- | --- | --- | --- | --- |
| Al–O | 36 | 1.805 | 0.0001 | 0.0025 | 0.0029 | 1.789 to 1.821 | 0.0027 to 0.0031 |
| Al–S | 12 | 2.150 | 0.0000 | 0.0022 | 0.0026 | 2.138 to 2.158 | 0.0026 to 0.0027 |
| S–Cl | 24 | 3.669 | 0.0459 | 0.0057 | 0.0200 | 3.368 to 4.101 | 0.0149 to 0.0353 |
| Ca–S | 36 | 2.819 | 0.0048 | 0.0041 | 0.0094 | 2.701 to 2.953 | 0.0060 to 0.0158 |
| Cl–Cl | 34 | 3.689 | 0.0481 | 0.0070 | 0.0280 | 3.313 to 4.103 | 0.0149 to 0.0420 |
| Ca–Cl from 2.70 Å | 36 | 2.781 | 0.0035 | 0.0046 | 0.0118 | 2.698 to 2.906 | 0.0081 to 0.0198 |
| Ca–Cl from 3.20 Å | 2 | 3.209 | 0.0001 | 0.0127 | 0.0997 | 3.200 to 3.218 | 0.0978 to 0.1016 |

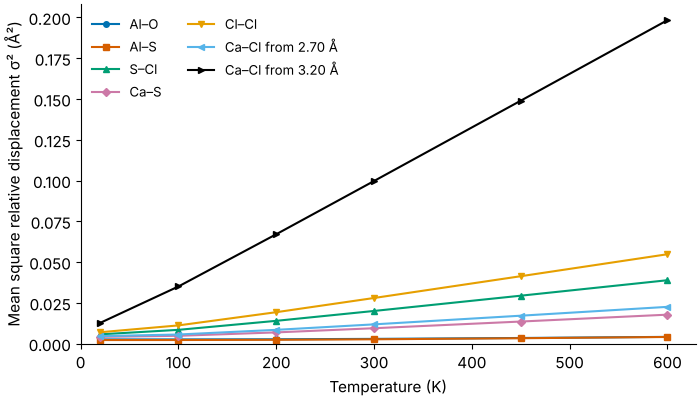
The mean σ² of each kind of near contact in S9. A stiff bond has a small value that rises slowly.

#### Pair distribution

Every pair within 13.5 Å adds a Gaussian of variance σ² at its distance. With ρᵢⱼ(r) the pairs of two elements per Å and per atom, each counted from both of its atoms, ρ the atoms per Å³ and w an element's weight, G(r) = Σ wᵢ·wⱼ·ρᵢⱼ(r)/(⟨w⟩²·r) − 4πr·ρ. Here ρ = 1/21.033. For X-rays w is taken as the atomic number, and for neutrons it is the natural element's scattering length in pymatgen's table. At 300 K, in 1/Å²:

| r (Å) | X-rays | neutrons |
| --- | --- | --- |
| 1.20 | −0.72 | −0.72 |
| 1.30 | −0.78 | −0.78 |
| 1.40 | −0.84 | −0.84 |
| 1.50 | −0.90 | −0.90 |
| 1.60 | −0.95 | −0.95 |
| 1.70 | −0.63 | −0.44 |
| 1.80 | 1.25 | 2.45 |
| 1.90 | −0.67 | −0.43 |
| 2.00 | −1.17 | −1.18 |
| 2.10 | −0.38 | −0.93 |
| 2.20 | −0.48 | −1.00 |
| 2.30 | −1.35 | −1.37 |
| 2.40 | −1.43 | −1.43 |
| 2.50 | −1.35 | −1.36 |
| 2.60 | −0.36 | −0.53 |
| 2.70 | 2.10 | 1.69 |
| 2.80 | 3.02 | 3.05 |
| 2.90 | 1.28 | 1.56 |
| 3.00 | −0.05 | −0.02 |
| 3.10 | 0.12 | −0.37 |
| 3.20 | 0.03 | −0.12 |
| 3.30 | −0.11 | 0.38 |
| 3.40 | −0.14 | 0.62 |
| 3.50 | −0.12 | 0.61 |
| 3.60 | 0.23 | 0.59 |
| 3.70 | 0.43 | 0.21 |
| 3.80 | 0.38 | −0.13 |
| 3.90 | 0.08 | −0.29 |
| 4.00 | −0.23 | −0.39 |
| 4.10 | −0.36 | −0.62 |
| 4.20 | −0.18 | −0.73 |
| 4.30 | 0.05 | −0.66 |
| 4.40 | 0.16 | −0.43 |
| 4.50 | 0.28 | 0.07 |
| 4.60 | 0.02 | −0.03 |
| 4.70 | −0.28 | −0.20 |
| 4.80 | −0.29 | −0.02 |
| 4.90 | −0.18 | 0.03 |
| 5.00 | −0.10 | −0.04 |
| 5.10 | −0.26 | −0.38 |
| 5.20 | −0.42 | −0.66 |
| 5.30 | −0.25 | −0.43 |
| 5.40 | 0.14 | 0.20 |
| 5.50 | 0.25 | 0.55 |
| 5.60 | 0.12 | 0.54 |
| 5.70 | 0.25 | 0.74 |
| 5.80 | 0.46 | 0.75 |
| 5.90 | 0.54 | 0.48 |
| 6.00 | 0.43 | 0.26 |
| 6.10 | 0.19 | −0.11 |
| 6.20 | −0.01 | −0.53 |
| 6.30 | −0.15 | −0.73 |
| 6.40 | −0.29 | −0.70 |
| 6.50 | −0.37 | −0.52 |
| 6.60 | −0.36 | −0.36 |
| 6.70 | −0.26 | −0.21 |
| 6.80 | −0.24 | −0.19 |
| 6.90 | −0.29 | −0.23 |
| 7.00 | −0.09 | 0.06 |
| 7.10 | 0.17 | 0.48 |
| 7.20 | 0.32 | 0.82 |
| 7.30 | 0.39 | 0.99 |
| 7.40 | 0.10 | 0.61 |
| 7.50 | −0.26 | −0.02 |
| 7.60 | −0.23 | −0.26 |
| 7.70 | 0.09 | −0.20 |
| 7.80 | 0.25 | −0.19 |
| 7.90 | 0.29 | −0.07 |
| 8.00 | 0.43 | 0.18 |

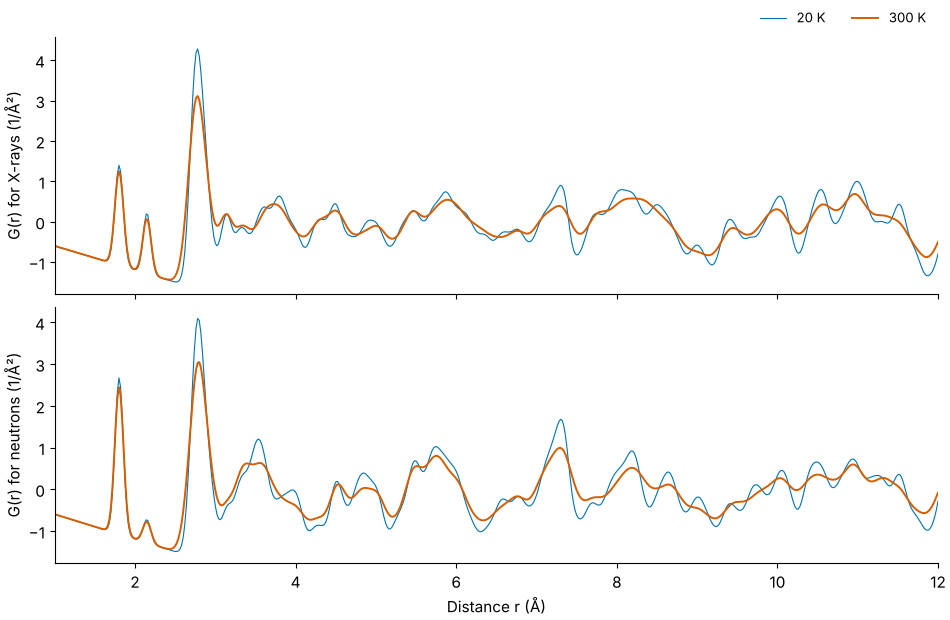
The reduced pair distribution function of S9 at 20 and 300 K, weighted for X-rays and for neutrons. The peaks' widths come from harmonic vibration alone, with no instrument's blur.

#### Kinetic energies and isotopes

An atom's kinetic energy K is half of its share of every mode's energy, and its mean force constant is its mass times its mean square angular frequency. K exceeds the classical 3kT/2 by an amount that, when hot, goes as the force constant over the mass, so among one element's sites the stiffest draws the heavy isotopes most. Modes too soft to count elsewhere are given their classical energy here. For a nominal isotope one unit heavier than the element's mean mass m, whether or not it has one, ln β = (K/kT − 3/2)/(m + 1), to first order in the mass. For the first site below at 300 K that is (59.351/25.852 − 1.5)/(16.00 + 1) = 46.81×10⁻³. Between two phases at equilibrium the difference of their 1000 ln β is the vibrational part of the fractionation, per thousand. In the heaviest elements the nucleus's size matters more.

| Element | Atoms | Nearest neighbour (Å) | K at 20 K (meV) | K at 300 K | K at 600 K | Force constant (N/m) | 1000 ln β at 300 K | At 600 K |
| --- | --- | --- | --- | --- | --- | --- | --- | --- |
| O | 1 | 1.793 | 48.306 | 59.351 | 89.057 | 305 | 46.81 | 13.09 |
| O | 1 | 1.804 | 47.343 | 58.593 | 88.579 | 292 | 45.09 | 12.54 |
| O | 1 | 1.798 | 47.560 | 58.725 | 88.660 | 294 | 45.39 | 12.63 |
| O | 1 | 1.805 | 47.090 | 58.369 | 88.437 | 288 | 44.58 | 12.38 |
| O | 1 | 1.789 | 48.027 | 59.162 | 88.939 | 302 | 46.38 | 12.95 |
| O | 1 | 1.792 | 48.100 | 59.295 | 89.033 | 304 | 46.69 | 13.06 |
| O | 1 | 1.798 | 47.526 | 58.768 | 88.692 | 295 | 45.49 | 12.67 |
| O | 1 | 1.801 | 47.801 | 58.889 | 88.758 | 296 | 45.76 | 12.75 |
| O | 1 | 1.802 | 47.421 | 58.718 | 88.664 | 294 | 45.37 | 12.64 |
| O | 1 | 1.800 | 47.806 | 58.896 | 88.764 | 297 | 45.78 | 12.75 |
| O | 1 | 1.802 | 47.586 | 58.752 | 88.676 | 294 | 45.45 | 12.65 |
| O | 1 | 1.799 | 47.258 | 58.535 | 88.546 | 291 | 44.96 | 12.50 |
| Al | 1 | 1.803 | 40.137 | 53.638 | 85.644 | 357 | 20.54 | 5.59 |
| Al | 1 | 1.798 | 40.094 | 53.604 | 85.623 | 356 | 20.50 | 5.58 |
| Al | 1 | 1.800 | 39.828 | 53.407 | 85.509 | 351 | 20.22 | 5.50 |
| Al | 1 | 1.799 | 39.886 | 53.433 | 85.523 | 352 | 20.26 | 5.51 |
| Al | 1 | 1.793 | 40.761 | 54.111 | 85.927 | 370 | 21.20 | 5.79 |
| Al | 1 | 1.798 | 40.139 | 53.636 | 85.645 | 358 | 20.54 | 5.59 |
| Al | 1 | 1.799 | 40.035 | 53.568 | 85.602 | 356 | 20.45 | 5.56 |
| Al | 1 | 1.801 | 40.127 | 53.630 | 85.640 | 357 | 20.53 | 5.59 |
| Al | 1 | 1.801 | 40.154 | 53.644 | 85.651 | 358 | 20.55 | 5.60 |
| Al | 1 | 1.789 | 40.504 | 53.950 | 85.834 | 366 | 20.97 | 5.72 |
| Al | 1 | 1.801 | 40.065 | 53.607 | 85.627 | 357 | 20.50 | 5.58 |
| Al | 1 | 1.792 | 40.303 | 53.772 | 85.726 | 361 | 20.73 | 5.65 |
| S | 1 | 2.158 | 23.456 | 44.364 | 80.468 | 150 | 6.54 | 1.70 |
| S | 1 | 2.145 | 22.632 | 44.140 | 80.360 | 145 | 6.27 | 1.64 |
| S | 1 | 2.149 | 22.818 | 44.241 | 80.414 | 148 | 6.39 | 1.67 |
| S | 1 | 2.154 | 22.660 | 44.132 | 80.353 | 144 | 6.26 | 1.64 |
| S | 1 | 2.156 | 22.723 | 44.104 | 80.335 | 144 | 6.23 | 1.63 |
| S | 1 | 2.138 | 23.470 | 44.570 | 80.591 | 157 | 6.78 | 1.78 |
| S | 1 | 2.138 | 23.598 | 44.637 | 80.627 | 159 | 6.86 | 1.80 |
| S | 1 | 2.156 | 23.521 | 44.405 | 80.491 | 151 | 6.58 | 1.72 |
| S | 1 | 2.151 | 22.431 | 44.073 | 80.323 | 143 | 6.20 | 1.62 |
| S | 1 | 2.152 | 22.884 | 44.220 | 80.401 | 147 | 6.37 | 1.66 |
| S | 1 | 2.148 | 22.757 | 44.132 | 80.353 | 145 | 6.26 | 1.64 |
| S | 1 | 2.154 | 22.585 | 44.087 | 80.329 | 143 | 6.21 | 1.62 |
| Cl | 1 | 2.706 | 14.679 | 40.904 | 78.633 | 61 | 2.26 | 0.57 |
| Cl | 1 | 2.698 | 15.242 | 41.016 | 78.689 | 64 | 2.38 | 0.60 |
| Cl | 1 | 2.716 | 13.509 | 40.635 | 78.495 | 53 | 1.97 | 0.50 |
| Cl | 1 | 2.779 | 13.618 | 40.564 | 78.458 | 51 | 1.90 | 0.48 |
| Cl | 1 | 2.699 | 15.194 | 41.000 | 78.681 | 64 | 2.36 | 0.60 |
| Cl | 1 | 2.759 | 13.403 | 40.606 | 78.481 | 52 | 1.94 | 0.49 |
| Cl | 1 | 2.716 | 14.043 | 40.763 | 78.561 | 57 | 2.11 | 0.53 |
| Cl | 1 | 2.719 | 13.548 | 40.647 | 78.502 | 53 | 1.98 | 0.50 |
| Cl | 1 | 2.783 | 13.550 | 40.544 | 78.448 | 50 | 1.87 | 0.47 |
| Cl | 1 | 2.713 | 14.086 | 40.778 | 78.569 | 57 | 2.12 | 0.54 |
| Cl | 1 | 2.755 | 13.462 | 40.627 | 78.492 | 53 | 1.96 | 0.50 |
| Cl | 1 | 2.709 | 14.678 | 40.901 | 78.631 | 61 | 2.25 | 0.57 |
| Ca | 1 | 2.698 | 16.531 | 41.537 | 78.960 | 90 | 2.60 | 0.66 |
| Ca | 1 | 2.716 | 17.632 | 41.838 | 79.115 | 100 | 2.88 | 0.73 |
| Ca | 1 | 2.752 | 15.365 | 41.108 | 78.737 | 75 | 2.19 | 0.56 |
| Ca | 1 | 2.750 | 15.311 | 41.097 | 78.731 | 75 | 2.18 | 0.55 |
| Ca | 1 | 2.709 | 18.465 | 42.123 | 79.263 | 109 | 3.15 | 0.80 |
| Ca | 1 | 2.752 | 16.657 | 41.498 | 78.939 | 88 | 2.56 | 0.65 |
| Ca | 1 | 2.737 | 17.013 | 41.608 | 78.996 | 92 | 2.66 | 0.68 |
| Ca | 1 | 2.699 | 16.438 | 41.510 | 78.946 | 89 | 2.57 | 0.65 |
| Ca | 1 | 2.748 | 16.579 | 41.473 | 78.927 | 88 | 2.54 | 0.65 |
| Ca | 1 | 2.701 | 18.562 | 42.152 | 79.278 | 110 | 3.18 | 0.81 |
| Ca | 1 | 2.719 | 17.656 | 41.859 | 79.126 | 100 | 2.90 | 0.74 |
| Ca | 1 | 2.728 | 17.026 | 41.628 | 79.007 | 93 | 2.68 | 0.68 |

### Limits

As a test, six supercells were drawn from the harmonic phonons' own distribution of displacements, with zero-point motion. This is the rms force that the harmonic constants miss in them, as a share of the whole, at the first of 100, 300 and 600 K where it passes 40%. A large share need not shift an element's mean frequency much.

| T (K) | All atoms of S9 | O | Al | S | Cl | Ca |
| --- | --- | --- | --- | --- | --- | --- |
| 600 | 28% | 23% | 25% | 28% | 42% | 39% |

The motion is harmonic, so the peaks are symmetric. These values have no error bar of their own. For Cl in S9 42% of the rms force isn't harmonic at 600 K, so that element's motion is rough from there. No separate long-range electric term is added to the phonons, so the splitting of longitudinal from transverse optical modes is missing at Γ and rough near it. A shell ends at the widest gap in its distances that begins within 1.35 times the shortest. For loose contacts a small change of structure can move that end far, so their counts and means can't be compared between polymorphs. The S–Cl contacts stop at 4.101 Å, and the next is at 4.577 Å. The Cl–Cl contacts stop at 4.103 Å, and the next is at 4.497 Å.
